# Simulated properties of NaZn6Cu6Ag5I24, polymorph S892

The nominal charges in NaZn6Cu6Ag5I24 are Na +1, Zn +2, Cu +1, Ag +1 and I -1. A structure search gave the polymorphs and their orderings their names. “The learned potential” is the interatomic potential of that search. These logs supplement a report on the compound, whose other calculations supply the inputs that aren't derived here.

S892, an ordered state, as relaxed in r²SCAN+rVV10 with no U, in fractional coordinates:
P1; a 8.864, b 10.190, c 15.969, α 106.2, β 90.4, γ 90.4
Na 0.713 0.420 0.082
Zn 0.233 0.020 0.822
Zn 0.762 0.400 0.767
Zn 0.228 0.679 0.156
Zn 0.751 0.062 0.100
Zn 0.229 0.343 0.488
Zn 0.753 0.744 0.441
Cu 0.994 0.733 0.930
Cu 0.008 0.335 0.976
Cu 0.993 0.397 0.266
Cu 0.990 0.011 0.323
Cu 0.994 0.066 0.600
Cu 0.996 0.680 0.657
Ag 0.496 0.073 0.604
Ag 0.489 0.006 0.318
Ag 0.492 0.739 0.926
Ag 0.489 0.671 0.652
Ag 0.484 0.392 0.266
I 0.228 0.225 0.614
I 0.762 0.270 0.886
I 0.499 0.518 0.775
I 0.493 0.951 0.743
I 0.764 0.226 0.609
I 0.252 0.279 0.893
I 0.003 0.555 0.778
I 0.993 0.604 0.050
I 0.226 0.893 0.946
I 0.757 0.934 0.221
I 0.498 0.193 0.105
I 0.476 0.624 0.069
I 0.762 0.891 0.943
I 0.220 0.946 0.219
I 0.991 0.225 0.111
I 0.989 0.274 0.388
I 0.225 0.558 0.281
I 0.760 0.607 0.556
I 0.492 0.859 0.445
I 0.491 0.287 0.411
I 0.756 0.556 0.284
I 0.224 0.610 0.551
I 0.997 0.891 0.446
I 0.993 0.943 0.722
Na has 6 I at 3.01–3.29 Å; Zn has 4 I at 2.57–2.69 Å; Cu has 4 I at 2.53–2.69 Å; Ag has 4 I at 2.81–2.89 Å.
By those neighbours, no two Na share an anion; no two Zn share an anion; the Cu polyhedra share corners with one another and form chains; the Ag polyhedra share corners with one another and form isolated groups. All the bonds between cations and anions together form a three-dimensional network.

A calculation below may use another cell or other axes, or relax the structure again.

## Thermal expansion and heat capacity of polymorph S892

The phonons here are calculated in the learned interatomic potential that was used for the structure search.

A harmonic crystal doesn't expand. A real one does because its frequencies change with strain, so that straining it can lower the phonons' free energy at the cost of some elastic energy. Two routes are taken. The first expands to first order about the static structure, which gives every direction. The second finds the least of the free energy over several volumes, which also gives the bulk modulus against temperature, but it keeps the static shape of the cell at each volume. Neither includes the change of frequency that the phonons' own amplitudes bring.

### Polymorph S892

The structure (P1, 42 atoms) was taken from DFT and relaxed again in the learned potential, since phonons need a structure at rest in the forces that are used. Its volume went from 32.974 to 32.693 Å³ per atom, a change of −0.9%, and the furthest that an atom moved within the cell was 0.095 Å. The conventional cell is then a = 8.775, b = 10.223 and c = 15.934 Å, with α = 106.1°, β = 90.4° and γ = 90.4°.

The force constants come from moving each of the 42 atoms of the primitive cell by ±0.02 Å along three axes, in a supercell of 168 atoms whose shortest repeat is 18.2 Å. On a mesh of 10×8×6 wave vectors, which avoids Γ, the frequencies reach 6.01 THz and average 2.87 THz. The lowest is 0.07 THz, so none is imaginary.

The mesh's modes are spread as follows, per atom of the crystal. Each mode is divided among the elements by their shares of its kinetic energy.

| Frequency (THz) | All | Na | Cu | Zn | Ag | I |
| --- | --- | --- | --- | --- | --- | --- |
| 0.00 to 0.20 | 0.0013 | 0.0000 | 0.0001 | 0.0001 | 0.0002 | 0.0009 |
| 0.20 to 0.40 | 0.0087 | 0.0000 | 0.0008 | 0.0008 | 0.0012 | 0.0060 |
| 0.40 to 0.60 | 0.0382 | 0.0002 | 0.0030 | 0.0031 | 0.0065 | 0.0254 |
| 0.60 to 0.80 | 0.1327 | 0.0008 | 0.0079 | 0.0077 | 0.0363 | 0.0801 |
| 0.80 to 1.00 | 0.2074 | 0.0011 | 0.0144 | 0.0121 | 0.0577 | 0.1222 |
| 1.00 to 1.20 | 0.2031 | 0.0012 | 0.0237 | 0.0131 | 0.0384 | 0.1267 |
| 1.20 to 1.40 | 0.2118 | 0.0010 | 0.0376 | 0.0173 | 0.0228 | 0.1332 |
| 1.40 to 1.60 | 0.1950 | 0.0009 | 0.0370 | 0.0184 | 0.0157 | 0.1230 |
| 1.60 to 1.80 | 0.1471 | 0.0009 | 0.0210 | 0.0212 | 0.0071 | 0.0969 |
| 1.80 to 2.00 | 0.1193 | 0.0006 | 0.0133 | 0.0198 | 0.0039 | 0.0817 |
| 2.00 to 2.20 | 0.0447 | 0.0002 | 0.0030 | 0.0067 | 0.0010 | 0.0338 |
| 2.20 to 2.40 | 0.0137 | 0.0002 | 0.0013 | 0.0005 | 0.0003 | 0.0114 |
| 2.40 to 2.61 | 0.0360 | 0.0001 | 0.0025 | 0.0013 | 0.0009 | 0.0311 |
| 2.61 to 2.81 | 0.0783 | 0.0004 | 0.0083 | 0.0032 | 0.0045 | 0.0618 |
| 2.81 to 3.01 | 0.0813 | 0.0003 | 0.0068 | 0.0031 | 0.0088 | 0.0623 |
| 3.01 to 3.21 | 0.0878 | 0.0008 | 0.0050 | 0.0022 | 0.0211 | 0.0588 |
| 3.21 to 3.41 | 0.1534 | 0.0010 | 0.0107 | 0.0024 | 0.0446 | 0.0947 |
| 3.41 to 3.61 | 0.1366 | 0.0011 | 0.0167 | 0.0013 | 0.0376 | 0.0799 |
| 3.61 to 3.81 | 0.1683 | 0.0055 | 0.0306 | 0.0013 | 0.0323 | 0.0985 |
| 3.81 to 4.01 | 0.1340 | 0.0028 | 0.0324 | 0.0009 | 0.0105 | 0.0874 |
| 4.01 to 4.21 | 0.1103 | 0.0028 | 0.0438 | 0.0010 | 0.0027 | 0.0600 |
| 4.21 to 4.41 | 0.1407 | 0.0074 | 0.0631 | 0.0017 | 0.0015 | 0.0670 |
| 4.41 to 4.61 | 0.0740 | 0.0011 | 0.0268 | 0.0137 | 0.0005 | 0.0319 |
| 4.61 to 4.81 | 0.0238 | 0.0150 | 0.0011 | 0.0027 | 0.0002 | 0.0048 |
| 4.81 to 5.01 | 0.0562 | 0.0049 | 0.0013 | 0.0315 | 0.0001 | 0.0182 |
| 5.01 to 5.21 | 0.0827 | 0.0058 | 0.0074 | 0.0431 | 0.0002 | 0.0262 |
| 5.21 to 5.41 | 0.0509 | 0.0030 | 0.0032 | 0.0296 | 0.0001 | 0.0151 |
| 5.41 to 5.61 | 0.1063 | 0.0065 | 0.0035 | 0.0651 | 0.0002 | 0.0310 |
| 5.61 to 5.81 | 0.1016 | 0.0050 | 0.0019 | 0.0661 | 0.0002 | 0.0284 |
| 5.81 to 6.01 | 0.0548 | 0.0006 | 0.0004 | 0.0378 | 0.0001 | 0.0158 |

#### Heat capacity and entropy

With x = hν/kT, a mode adds k·x²eˣ/(eˣ − 1)² to the heat capacity, k[x/(eˣ − 1) − ln(1 − e⁻ˣ)] to the entropy, and hν/2 + kT ln(1 − e⁻ˣ) to the free energy. These are averaged over the mesh, and given per atom. The mean square frequency is 10.80 THz², which corresponds to a Debye temperature of (h/k)·√(5⟨ν²⟩/3) = 204 K.

| T (K) | Free energy (meV) | Energy (meV) | Entropy (k) | Cv (k) | Cv (J/(g K)) |
| --- | --- | --- | --- | --- | --- |
| 0 | 17.80 | 17.80 | 0.0000 | 0.0000 | 0.0000 |
| 30 | 17.16 | 18.99 | 0.7080 | 1.0850 | 0.0865 |
| 40 | 16.39 | 20.08 | 1.0685 | 1.4289 | 0.1139 |
| 50 | 15.32 | 21.44 | 1.4196 | 1.7192 | 0.1370 |
| 75 | 11.38 | 25.73 | 2.2211 | 2.2195 | 0.1769 |
| 100 | 5.84 | 30.84 | 2.9013 | 2.4957 | 0.1989 |
| 125 | −1.05 | 36.40 | 3.4767 | 2.6535 | 0.2115 |
| 150 | −9.08 | 42.23 | 3.9696 | 2.7493 | 0.2191 |
| 200 | −28.00 | 54.33 | 4.7767 | 2.8528 | 0.2274 |
| 250 | −50.01 | 66.74 | 5.4193 | 2.9038 | 0.2314 |
| 300 | −74.54 | 79.32 | 5.9515 | 2.9324 | 0.2337 |
| 350 | −101.18 | 91.99 | 6.4049 | 2.9499 | 0.2351 |
| 400 | −129.65 | 104.73 | 6.7996 | 2.9614 | 0.2360 |
| 450 | −159.71 | 117.51 | 7.1489 | 2.9693 | 0.2367 |
| 500 | −191.20 | 130.32 | 7.4621 | 2.9751 | 0.2371 |
| 600 | −257.91 | 155.99 | 8.0052 | 2.9825 | 0.2377 |
| 700 | −328.93 | 181.71 | 8.4654 | 2.9871 | 0.2381 |
| 800 | −403.64 | 207.46 | 8.8644 | 2.9900 | 0.2383 |
| 900 | −481.57 | 233.24 | 9.2167 | 2.9920 | 0.2385 |
| 1000 | −562.38 | 259.03 | 9.5321 | 2.9935 | 0.2386 |

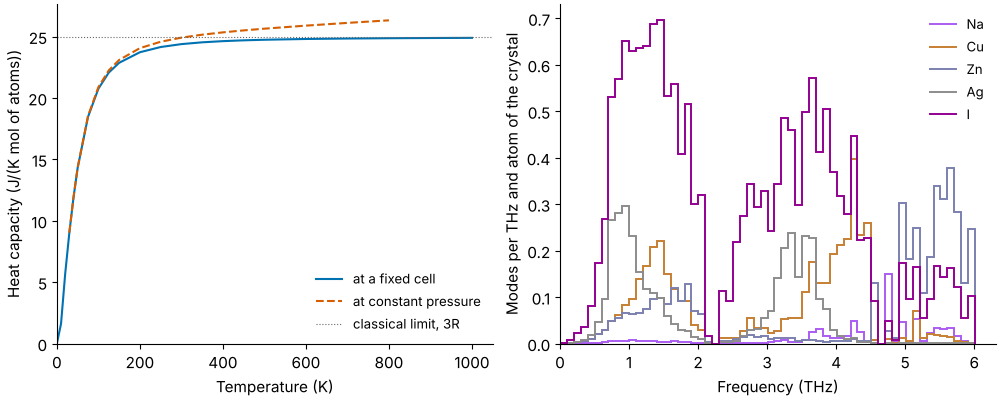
The lattice's heat capacity in S892 (left), and the density of the phonons from which it comes, divided among the elements by their shares of each mode's kinetic energy (right). The curve at constant pressure ends before the strain from warming passes 1.7% in the mean or 3% in one direction.

#### Stiffness

The cell was strained by ±0.6% in each of the six Voigt directions, with shears as engineering strains, and its atoms were relaxed each time. x, y and z are the Cartesian axes in which the conventional cell's unit vectors are a = (1.000, 0.000, 0.000), b = (−0.006, 1.000, 0.000), c = (−0.007, −0.278, 0.961). Stresses are in GPa, and positive in tension.

| Strain | xx | yy | zz | yz | xz | xy | Energy (meV/atom) | Largest shift (Å) |
| --- | --- | --- | --- | --- | --- | --- | --- | --- |
| +xx | 0.157 | 0.084 | 0.079 | 0.012 | −0.001 | 0.001 | 0.099 | 0.015 |
| −xx | −0.165 | −0.088 | −0.083 | −0.013 | 0.001 | −0.001 | 0.102 | 0.014 |
| +yy | 0.083 | 0.181 | 0.102 | −0.006 | −0.004 | 0.002 | 0.113 | 0.017 |
| −yy | −0.089 | −0.189 | −0.108 | 0.007 | 0.004 | −0.002 | 0.116 | 0.017 |
| +zz | 0.078 | 0.102 | 0.189 | −0.008 | −0.001 | −0.002 | 0.118 | 0.017 |
| −zz | −0.084 | −0.108 | −0.198 | 0.009 | 0.001 | 0.003 | 0.122 | 0.016 |
| +yz | 0.012 | −0.007 | −0.009 | 0.078 | 0.001 | 0.000 | 0.049 | 0.011 |
| −yz | −0.013 | 0.006 | 0.008 | −0.078 | −0.001 | 0.000 | 0.049 | 0.011 |
| +xz | −0.001 | −0.005 | −0.001 | 0.001 | 0.049 | 0.003 | 0.032 | 0.011 |
| −xz | 0.001 | 0.004 | 0.001 | −0.001 | −0.049 | −0.004 | 0.032 | 0.011 |
| +xy | 0.001 | 0.001 | −0.003 | −0.001 | 0.003 | 0.055 | 0.035 | 0.011 |
| −xy | −0.001 | −0.002 | 0.002 | 0.000 | −0.004 | −0.055 | 0.035 | 0.011 |

Each column of the stiffness is the difference between two such stresses over 0.012. So C₁₁ = (0.157 − (−0.165))/0.012 = 26.9 GPa. Making the matrix symmetric and giving it the relaxed structure's symmetry changes no entry by more than 0.1 GPa.

| C (GPa) | xx | yy | zz | yz | xz | xy |
| --- | --- | --- | --- | --- | --- | --- |
| xx | 26.9 | 14.4 | 13.5 | 2.1 | −0.2 | 0.2 |
| yy | 14.4 | 30.8 | 17.5 | −1.1 | −0.7 | 0.3 |
| zz | 13.5 | 17.5 | 32.2 | −1.4 | −0.2 | −0.4 |
| yz | 2.1 | −1.1 | −1.4 | 13.0 | 0.2 | −0.1 |
| xz | −0.2 | −0.7 | −0.2 | 0.2 | 8.2 | 0.6 |
| xy | 0.2 | 0.3 | −0.4 | −0.1 | 0.6 | 9.1 |

Its least eigenvalue is 7.9 GPa, so it resists every strain. Its inverse is the compliance S, and one over the sum of S's upper left nine entries is the static bulk modulus under even pressure, 19.7 GPa.

#### Grüneisen parameters

The force constants were calculated again in each of the twelve strained cells. A mode with eigenvector e and angular frequency ω then has γᵢ = −⟨e|∂D/∂εᵢ|e⟩/(2ω²) = −∂ln ω/∂εᵢ, where D is the dynamical matrix, and its volume parameter is the mean of γ along x, y and z. The optical modes at Γ are these. Modes within 0.005 THz share their mean. No separate long-range electric term is added to the phonons, so the splitting of longitudinal from transverse optical modes is missing at Γ and rough near it.

| Mode | THz | Mostly | γ xx | γ yy | γ zz | γ volume |
| --- | --- | --- | --- | --- | --- | --- |
| 4 | 0.67 | I 58% | 0.33 | 1.36 | 0.87 | 0.85 |
| 5 | 0.69 | I 58% | −0.42 | 0.38 | −0.02 | −0.02 |
| 6 | 0.75 | I 62% | 0.78 | 1.11 | 1.35 | 1.08 |
| 7 | 0.79 | I 51% | −0.25 | 0.54 | 0.30 | 0.20 |
| 8 | 0.80 | I 57% | −0.02 | −0.25 | −0.46 | −0.24 |
| 9 | 0.84 | I 55% | 0.69 | 1.25 | 1.40 | 1.11 |
| 10 | 0.85 | I 52% | 0.08 | 0.20 | 0.52 | 0.27 |
| 11 | 0.88 | I 66% | 0.15 | 0.95 | 1.00 | 0.70 |
| 12 | 0.89 | I 53% | 0.84 | 1.40 | 0.24 | 0.83 |
| 13 | 0.93 | I 53% | 0.80 | 1.60 | 0.92 | 1.11 |
| 14 | 0.95 | I 70% | 1.15 | 1.64 | 2.01 | 1.60 |
| 15 | 0.97 | I 53% | 0.41 | 0.91 | 1.08 | 0.80 |
| 16 | 0.98 | I 59% | 1.14 | 1.60 | 1.41 | 1.38 |
| 17 | 1.01 | I 57% | 0.37 | 0.56 | 0.51 | 0.48 |
| 18 | 1.03 | I 61% | 0.98 | 1.75 | 1.90 | 1.54 |
| 19 | 1.04 | I 69% | 0.84 | 1.80 | 1.33 | 1.32 |
| 20 | 1.09 | I 64% | 0.32 | 1.30 | 0.74 | 0.79 |
| 21 | 1.10 | I 51% | 0.60 | 0.93 | 1.06 | 0.86 |
| 22 | 1.12 | I 62% | 0.34 | 0.26 | 0.17 | 0.26 |
| 23 | 1.14 | I 65% | 1.21 | 1.63 | 1.26 | 1.36 |
| 24 | 1.17 | I 59% | 0.67 | 1.04 | 0.75 | 0.82 |
| 25 | 1.20 | I 60% | 0.24 | 0.75 | 0.80 | 0.60 |
| 26 | 1.22 | I 66% | 0.79 | 1.04 | 1.76 | 1.19 |
| 27 | 1.23 | I 65% | 0.87 | 1.26 | 1.12 | 1.08 |
| 28 | 1.25 | I 64% | 0.82 | 1.16 | 0.85 | 0.94 |
| 29 | 1.27 | I 63% | 0.88 | 0.83 | 1.46 | 1.06 |
| 30 | 1.28 | I 59% | 0.65 | 0.89 | 1.04 | 0.86 |
| 31 | 1.32 | I 63% | 0.46 | 0.87 | 0.72 | 0.68 |
| 32 | 1.33 | I 62% | 0.52 | 0.71 | 0.55 | 0.60 |
| 33 | 1.36 | I 64% | 0.48 | 0.60 | 0.76 | 0.61 |
| 34 | 1.38 | I 65% | 1.43 | 2.07 | 2.20 | 1.90 |
| 35 | 1.40 | I 67% | 1.37 | 1.19 | 1.78 | 1.45 |
| 36 | 1.42 | I 62% | 0.81 | 0.82 | 0.69 | 0.78 |
| 37 | 1.42 | I 66% | 1.10 | 1.13 | 1.38 | 1.20 |
| 38 | 1.45 | I 70% | 0.77 | 0.97 | 1.00 | 0.91 |
| 39 | 1.48 | I 65% | 1.39 | 1.17 | 1.35 | 1.30 |
| 40 | 1.50 | I 65% | 0.79 | 0.93 | 0.98 | 0.90 |
| 41 | 1.52 | I 69% | 0.90 | 1.15 | 0.95 | 1.00 |
| 42 | 1.56 | I 70% | 0.47 | 0.78 | 0.62 | 0.62 |
| 43 | 1.60 | I 65% | 0.36 | 0.63 | 0.56 | 0.52 |
| 44 | 1.62 | I 66% | 0.58 | 0.68 | 1.30 | 0.85 |
| 45 | 1.64 | I 63% | 0.68 | 0.67 | 0.75 | 0.70 |
| 46 | 1.70 | I 70% | 0.60 | 0.58 | 0.96 | 0.71 |
| 47 | 1.73 | I 64% | 0.30 | 0.41 | 0.60 | 0.44 |
| 48 | 1.75 | I 68% | 0.84 | 0.89 | 1.02 | 0.92 |
| 49 | 1.81 | I 67% | 0.81 | 0.74 | 0.67 | 0.74 |
| 50 | 1.86 | I 63% | 0.55 | 0.79 | 0.67 | 0.67 |
| 51 | 1.88 | I 69% | 0.86 | 0.77 | 1.02 | 0.88 |
| 52 | 1.93 | I 73% | 0.90 | 1.16 | 1.03 | 1.03 |
| 53 | 1.99 | I 73% | 1.20 | 1.38 | 1.16 | 1.25 |
| 54 | 2.03 | I 78% | 1.13 | 1.04 | 1.33 | 1.17 |
| 55 | 2.11 | I 73% | 0.93 | 0.86 | 0.97 | 0.92 |
| 56 | 2.38 | I 86% | 1.82 | 2.91 | 2.73 | 2.49 |
| 57 | 2.53 | I 91% | 1.74 | 2.05 | 2.04 | 1.95 |
| 58 | 2.58 | I 87% | 1.56 | 1.45 | 1.43 | 1.48 |
| 59 | 2.75 | I 74% | 1.46 | 1.90 | 1.87 | 1.74 |
| 60 | 2.77 | I 74% | 1.57 | 1.15 | 1.32 | 1.35 |
| 61 | 2.83 | I 79% | 1.28 | 1.39 | 1.48 | 1.38 |
| 62 | 2.90 | I 74% | 1.48 | 1.06 | 1.15 | 1.23 |
| 63 | 2.97 | I 58% | 1.35 | 1.20 | 1.57 | 1.37 |
| 64 | 3.04 | I 66% | 1.64 | 1.09 | 1.19 | 1.31 |
| 65 | 3.13 | I 70% | 1.42 | 1.21 | 1.01 | 1.21 |
| 66 | 3.16 | I 68% | 1.27 | 1.32 | 1.46 | 1.35 |
| 67 | 3.20 | I 66% | 1.49 | 1.33 | 1.26 | 1.36 |
| 68 | 3.23 | I 64% | 1.39 | 1.16 | 1.08 | 1.21 |
| 69 | 3.28 | I 62% | 1.30 | 1.27 | 1.32 | 1.30 |
| 70 | 3.30 | I 64% | 1.28 | 1.39 | 1.20 | 1.29 |
| 71 | 3.32 | I 65% | 1.57 | 1.27 | 1.23 | 1.36 |
| 72 | 3.36 | I 69% | 1.21 | 1.16 | 1.39 | 1.26 |
| 73 | 3.37 | I 58% | 1.47 | 1.24 | 1.39 | 1.36 |
| 74 | 3.39 | I 65% | 1.44 | 1.22 | 1.28 | 1.32 |
| 75 | 3.41 | I 66% | 1.52 | 1.34 | 1.04 | 1.30 |
| 76 | 3.47 | I 51% | 1.40 | 1.49 | 1.76 | 1.55 |
| 77 | 3.49 | I 61% | 1.52 | 1.41 | 1.51 | 1.48 |
| 78 | 3.50 | I 58% | 1.48 | 1.42 | 1.44 | 1.45 |
| 79 | 3.56 | I 57% | 1.15 | 1.56 | 1.41 | 1.37 |
| 80 | 3.58 | I 54% | 1.29 | 1.83 | 1.59 | 1.57 |
| 81 | 3.61 | I 58% | 1.33 | 1.39 | 1.57 | 1.43 |
| 82 | 3.66 | I 59% | 1.63 | 1.17 | 1.27 | 1.36 |
| 83 | 3.67 | I 59% | 1.44 | 1.39 | 1.41 | 1.41 |
| 84 | 3.68 | I 54% | 1.03 | 1.39 | 1.37 | 1.26 |
| 85 | 3.72 | I 58% | 1.09 | 1.03 | 1.30 | 1.14 |
| 86 | 3.75 | I 53% | 1.09 | 1.44 | 1.73 | 1.42 |
| 87 | 3.78 | I 66% | 1.29 | 1.28 | 1.23 | 1.27 |
| 88 | 3.80 | I 58% | 0.92 | 1.34 | 1.65 | 1.30 |
| 89 | 3.83 | I 66% | 1.02 | 1.26 | 1.24 | 1.17 |
| 90 | 3.87 | I 80% | 0.62 | 1.02 | 1.08 | 0.91 |
| 91 | 3.93 | I 55% | 0.83 | 1.67 | 1.66 | 1.39 |
| 92 | 3.95 | I 59% | 0.94 | 1.29 | 1.49 | 1.24 |
| 93 | 3.98 | I 66% | 0.73 | 1.33 | 1.15 | 1.07 |
| 94 | 4.03 | I 58% | 0.93 | 1.47 | 1.59 | 1.33 |
| 95 | 4.10 | I 54% | 1.11 | 1.59 | 1.39 | 1.36 |
| 96 | 4.14 | I 56% | 0.82 | 1.66 | 1.35 | 1.28 |
| 97 | 4.15 | I 52% | 0.81 | 1.51 | 1.43 | 1.25 |
| 98 | 4.22 | I 52% | 0.87 | 1.21 | 1.54 | 1.21 |
| 99 | 4.25 | Cu 50% | 1.11 | 1.58 | 1.72 | 1.47 |
| 100 | 4.25 | I 49% | 1.11 | 1.58 | 1.72 | 1.47 |
| 101 | 4.31 | I 46% | 1.49 | 1.65 | 1.41 | 1.52 |
| 102 | 4.35 | Cu 52% | 1.15 | 1.22 | 1.33 | 1.24 |
| 103 | 4.40 | Cu 47% | 1.42 | 1.54 | 1.45 | 1.47 |
| 104 | 4.45 | Cu 52% | 1.53 | 1.39 | 1.73 | 1.55 |
| 105 | 4.49 | Cu 51% | 1.65 | 1.45 | 1.44 | 1.52 |
| 106 | 4.60 | Zn 55% | 0.70 | 0.78 | 0.41 | 0.63 |
| 107 | 4.74 | Na 61% | 2.08 | 1.59 | 1.31 | 1.66 |
| 108 | 4.91 | Zn 48% | 0.57 | 0.64 | 1.11 | 0.77 |
| 109 | 4.96 | Zn 61% | 0.57 | 0.44 | 0.75 | 0.59 |
| 110 | 5.06 | Zn 63% | 0.67 | 0.46 | 0.58 | 0.57 |
| 111 | 5.13 | Zn 43% | 0.78 | 0.87 | 0.59 | 0.75 |
| 112 | 5.17 | Zn 47% | 0.68 | 0.70 | 0.57 | 0.65 |
| 113 | 5.19 | Zn 63% | 0.47 | 0.63 | 0.36 | 0.49 |
| 114 | 5.25 | Zn 64% | 0.29 | 0.75 | 0.87 | 0.64 |
| 115 | 5.41 | Zn 67% | 0.38 | 0.71 | 0.89 | 0.66 |
| 116 | 5.42 | Zn 53% | 0.80 | 0.85 | 0.89 | 0.85 |
| 117 | 5.45 | Zn 48% | 0.79 | 1.06 | 0.96 | 0.94 |
| 118 | 5.49 | Zn 66% | 0.49 | 0.90 | 0.81 | 0.74 |
| 119 | 5.56 | Zn 66% | 0.52 | 0.82 | 0.83 | 0.73 |
| 120 | 5.58 | Zn 55% | 0.50 | 0.85 | 0.92 | 0.75 |
| 121 | 5.64 | Zn 64% | 0.59 | 0.67 | 0.74 | 0.67 |
| 122 | 5.66 | Zn 66% | 0.63 | 0.74 | 0.63 | 0.67 |
| 123 | 5.73 | Zn 67% | 0.73 | 0.69 | 0.70 | 0.71 |
| 124 | 5.77 | Zn 67% | 0.70 | 0.81 | 0.46 | 0.66 |
| 125 | 5.87 | Zn 71% | 0.17 | 0.91 | 0.94 | 0.67 |
| 126 | 5.93 | Zn 69% | 0.39 | 0.55 | 0.51 | 0.49 |

Over the whole mesh, with the branches numbered by frequency at each wave vector:

| Branch | Range (THz) | Mean γ | Its standard deviation | Heat capacity at 300 K (k) | Mostly |
| --- | --- | --- | --- | --- | --- |
| 1 | 0.07 to 0.61 | 0.95 | 0.40 | 0.987 | I 67% |
| 2 | 0.14 to 0.68 | 0.91 | 0.32 | 0.999 | I 66% |
| 3 | 0.22 to 0.72 | 0.93 | 0.67 | 0.999 | I 64% |
| 4 | 0.50 to 0.74 | 0.76 | 0.43 | 0.999 | I 62% |
| 5 | 0.63 to 0.77 | 0.86 | 0.49 | 0.999 | I 62% |
| 6 | 0.69 to 0.79 | 0.73 | 0.35 | 0.999 | I 59% |
| 7 | 0.71 to 0.81 | 0.66 | 0.27 | 0.999 | I 57% |
| 8 | 0.74 to 0.83 | 0.63 | 0.31 | 0.999 | I 57% |
| 9 | 0.78 to 0.85 | 0.81 | 0.30 | 0.999 | I 58% |
| 10 | 0.79 to 0.89 | 0.81 | 0.32 | 0.998 | I 58% |
| 11 | 0.83 to 0.91 | 0.88 | 0.30 | 0.998 | I 59% |
| 12 | 0.85 to 0.93 | 0.85 | 0.24 | 0.998 | I 59% |
| 13 | 0.87 to 0.95 | 0.94 | 0.29 | 0.998 | I 60% |
| 14 | 0.89 to 0.98 | 0.93 | 0.26 | 0.998 | I 59% |
| 15 | 0.93 to 1.00 | 0.97 | 0.25 | 0.998 | I 59% |
| 16 | 0.94 to 1.03 | 1.02 | 0.29 | 0.998 | I 59% |
| 17 | 0.96 to 1.07 | 1.03 | 0.29 | 0.998 | I 60% |
| 18 | 0.98 to 1.08 | 1.00 | 0.25 | 0.998 | I 60% |
| 19 | 1.00 to 1.11 | 1.04 | 0.24 | 0.998 | I 62% |
| 20 | 1.04 to 1.13 | 1.03 | 0.22 | 0.998 | I 62% |
| 21 | 1.06 to 1.15 | 1.16 | 0.28 | 0.997 | I 61% |
| 22 | 1.09 to 1.17 | 1.17 | 0.24 | 0.997 | I 63% |
| 23 | 1.11 to 1.20 | 1.17 | 0.22 | 0.997 | I 64% |
| 24 | 1.13 to 1.22 | 1.18 | 0.23 | 0.997 | I 64% |
| 25 | 1.14 to 1.24 | 1.08 | 0.24 | 0.997 | I 64% |
| 26 | 1.17 to 1.28 | 1.06 | 0.17 | 0.997 | I 64% |
| 27 | 1.21 to 1.30 | 1.04 | 0.18 | 0.997 | I 64% |
| 28 | 1.22 to 1.33 | 1.07 | 0.14 | 0.997 | I 63% |
| 29 | 1.25 to 1.35 | 1.09 | 0.16 | 0.996 | I 63% |
| 30 | 1.27 to 1.37 | 1.06 | 0.18 | 0.996 | I 62% |
| 31 | 1.28 to 1.38 | 0.99 | 0.18 | 0.996 | I 62% |
| 32 | 1.30 to 1.41 | 0.96 | 0.18 | 0.996 | I 63% |
| 33 | 1.34 to 1.44 | 0.96 | 0.20 | 0.996 | I 62% |
| 34 | 1.35 to 1.45 | 1.03 | 0.20 | 0.996 | I 63% |
| 35 | 1.37 to 1.48 | 1.04 | 0.20 | 0.996 | I 62% |
| 36 | 1.40 to 1.49 | 0.93 | 0.19 | 0.996 | I 62% |
| 37 | 1.42 to 1.51 | 0.94 | 0.19 | 0.995 | I 62% |
| 38 | 1.44 to 1.53 | 0.98 | 0.17 | 0.995 | I 63% |
| 39 | 1.46 to 1.54 | 1.02 | 0.17 | 0.995 | I 63% |
| 40 | 1.48 to 1.58 | 1.00 | 0.18 | 0.995 | I 63% |
| 41 | 1.52 to 1.60 | 1.02 | 0.16 | 0.995 | I 65% |
| 42 | 1.55 to 1.63 | 0.82 | 0.17 | 0.995 | I 65% |
| 43 | 1.58 to 1.65 | 0.79 | 0.19 | 0.994 | I 65% |
| 44 | 1.61 to 1.68 | 0.77 | 0.14 | 0.994 | I 66% |
| 45 | 1.63 to 1.70 | 0.82 | 0.14 | 0.994 | I 67% |
| 46 | 1.67 to 1.74 | 0.80 | 0.14 | 0.994 | I 66% |
| 47 | 1.70 to 1.75 | 0.88 | 0.18 | 0.994 | I 66% |
| 48 | 1.74 to 1.80 | 0.87 | 0.15 | 0.993 | I 65% |
| 49 | 1.79 to 1.84 | 0.79 | 0.10 | 0.993 | I 64% |
| 50 | 1.83 to 1.86 | 0.85 | 0.08 | 0.993 | I 68% |
| 51 | 1.86 to 1.90 | 0.87 | 0.11 | 0.993 | I 69% |
| 52 | 1.89 to 1.94 | 0.87 | 0.21 | 0.992 | I 70% |
| 53 | 1.92 to 2.02 | 0.88 | 0.14 | 0.992 | I 70% |
| 54 | 1.98 to 2.06 | 1.03 | 0.08 | 0.991 | I 77% |
| 55 | 2.05 to 2.12 | 0.94 | 0.09 | 0.991 | I 74% |
| 56 | 2.38 to 2.48 | 2.26 | 0.10 | 0.988 | I 82% |
| 57 | 2.50 to 2.62 | 1.75 | 0.13 | 0.986 | I 89% |
| 58 | 2.58 to 2.67 | 1.62 | 0.13 | 0.985 | I 84% |
| 59 | 2.66 to 2.75 | 1.54 | 0.11 | 0.985 | I 78% |
| 60 | 2.70 to 2.80 | 1.50 | 0.10 | 0.984 | I 76% |
| 61 | 2.75 to 2.90 | 1.42 | 0.07 | 0.983 | I 77% |
| 62 | 2.81 to 2.95 | 1.36 | 0.06 | 0.982 | I 77% |
| 63 | 2.86 to 3.01 | 1.34 | 0.05 | 0.982 | I 77% |
| 64 | 2.90 to 3.04 | 1.34 | 0.04 | 0.981 | I 73% |
| 65 | 2.96 to 3.13 | 1.33 | 0.05 | 0.980 | I 70% |
| 66 | 3.02 to 3.16 | 1.38 | 0.03 | 0.980 | I 68% |
| 67 | 3.11 to 3.21 | 1.37 | 0.06 | 0.979 | I 63% |
| 68 | 3.15 to 3.25 | 1.33 | 0.08 | 0.978 | I 65% |
| 69 | 3.21 to 3.28 | 1.30 | 0.05 | 0.978 | I 66% |
| 70 | 3.25 to 3.31 | 1.32 | 0.05 | 0.977 | I 64% |
| 71 | 3.28 to 3.34 | 1.34 | 0.06 | 0.977 | I 62% |
| 72 | 3.29 to 3.37 | 1.35 | 0.05 | 0.977 | I 61% |
| 73 | 3.32 to 3.39 | 1.36 | 0.05 | 0.976 | I 56% |
| 74 | 3.37 to 3.42 | 1.40 | 0.04 | 0.976 | I 61% |
| 75 | 3.41 to 3.46 | 1.32 | 0.03 | 0.975 | I 60% |
| 76 | 3.45 to 3.53 | 1.34 | 0.08 | 0.974 | I 57% |
| 77 | 3.48 to 3.57 | 1.38 | 0.05 | 0.974 | I 60% |
| 78 | 3.50 to 3.59 | 1.37 | 0.07 | 0.974 | I 59% |
| 79 | 3.54 to 3.61 | 1.39 | 0.07 | 0.973 | I 58% |
| 80 | 3.58 to 3.64 | 1.40 | 0.09 | 0.973 | I 57% |
| 81 | 3.60 to 3.65 | 1.35 | 0.09 | 0.972 | I 59% |
| 82 | 3.63 to 3.68 | 1.38 | 0.08 | 0.972 | I 57% |
| 83 | 3.66 to 3.69 | 1.39 | 0.07 | 0.972 | I 56% |
| 84 | 3.68 to 3.72 | 1.32 | 0.09 | 0.971 | I 56% |
| 85 | 3.70 to 3.75 | 1.27 | 0.05 | 0.971 | I 59% |
| 86 | 3.74 to 3.78 | 1.27 | 0.09 | 0.970 | I 62% |
| 87 | 3.77 to 3.83 | 1.23 | 0.07 | 0.970 | I 64% |
| 88 | 3.79 to 3.86 | 1.22 | 0.09 | 0.969 | I 66% |
| 89 | 3.83 to 3.88 | 1.09 | 0.05 | 0.969 | I 70% |
| 90 | 3.86 to 3.94 | 1.05 | 0.06 | 0.968 | I 73% |
| 91 | 3.90 to 3.97 | 1.25 | 0.08 | 0.968 | I 62% |
| 92 | 3.95 to 4.01 | 1.41 | 0.11 | 0.967 | I 56% |
| 93 | 3.98 to 4.06 | 1.15 | 0.07 | 0.966 | I 60% |
| 94 | 4.03 to 4.09 | 1.24 | 0.06 | 0.966 | I 57% |
| 95 | 4.05 to 4.13 | 1.33 | 0.07 | 0.965 | I 53% |
| 96 | 4.12 to 4.17 | 1.20 | 0.05 | 0.964 | I 55% |
| 97 | 4.15 to 4.21 | 1.37 | 0.09 | 0.964 | I 49% |
| 98 | 4.20 to 4.23 | 1.32 | 0.08 | 0.963 | I 50% |
| 99 | 4.22 to 4.25 | 1.35 | 0.09 | 0.963 | I 50% |
| 100 | 4.25 to 4.28 | 1.39 | 0.11 | 0.962 | I 48% |
| 101 | 4.29 to 4.32 | 1.47 | 0.08 | 0.961 | I 47% |
| 102 | 4.31 to 4.35 | 1.37 | 0.11 | 0.961 | Cu 46% |
| 103 | 4.38 to 4.41 | 1.42 | 0.02 | 0.960 | Cu 51% |
| 104 | 4.41 to 4.45 | 1.54 | 0.01 | 0.959 | Cu 52% |
| 105 | 4.43 to 4.49 | 1.51 | 0.01 | 0.959 | Cu 52% |
| 106 | 4.57 to 4.60 | 0.60 | 0.02 | 0.956 | Zn 55% |
| 107 | 4.72 to 4.76 | 1.69 | 0.02 | 0.953 | Na 63% |
| 108 | 4.90 to 4.95 | 0.77 | 0.03 | 0.950 | Zn 48% |
| 109 | 4.95 to 5.01 | 0.56 | 0.04 | 0.949 | Zn 62% |
| 110 | 4.97 to 5.08 | 0.58 | 0.02 | 0.948 | Zn 63% |
| 111 | 5.06 to 5.15 | 0.54 | 0.07 | 0.946 | Zn 61% |
| 112 | 5.14 to 5.18 | 0.77 | 0.09 | 0.945 | Zn 36% |
| 113 | 5.19 to 5.21 | 0.63 | 0.06 | 0.944 | Zn 50% |
| 114 | 5.25 to 5.34 | 0.63 | 0.01 | 0.942 | Zn 66% |
| 115 | 5.36 to 5.41 | 0.78 | 0.04 | 0.940 | Zn 54% |
| 116 | 5.42 to 5.46 | 0.80 | 0.06 | 0.939 | Zn 58% |
| 117 | 5.45 to 5.48 | 0.78 | 0.08 | 0.939 | Zn 62% |
| 118 | 5.48 to 5.54 | 0.75 | 0.04 | 0.938 | Zn 65% |
| 119 | 5.55 to 5.60 | 0.76 | 0.08 | 0.936 | Zn 61% |
| 120 | 5.58 to 5.65 | 0.74 | 0.05 | 0.935 | Zn 61% |
| 121 | 5.61 to 5.68 | 0.69 | 0.02 | 0.935 | Zn 64% |
| 122 | 5.65 to 5.72 | 0.67 | 0.04 | 0.934 | Zn 66% |
| 123 | 5.72 to 5.76 | 0.69 | 0.03 | 0.933 | Zn 68% |
| 124 | 5.76 to 5.83 | 0.67 | 0.01 | 0.931 | Zn 64% |
| 125 | 5.87 to 5.97 | 0.60 | 0.06 | 0.929 | Zn 70% |
| 126 | 5.92 to 6.01 | 0.56 | 0.07 | 0.927 | Zn 70% |

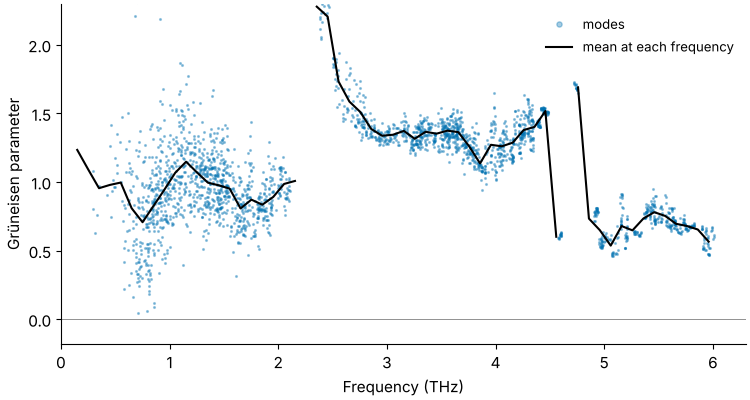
The volume Grüneisen parameters of 2,500 modes of S892 picked at random from the mesh, of which 11 lie outside the plot. A positive one softens as the crystal swells. Modes with a negative one hold 0.1% of the heat capacity at 300 K.

#### Expansion to first order

Warming at a fixed cell builds up a thermal pressure, positive in compression, whose slope with temperature is Σ c·γᵢ/V over the modes, where c is a mode's heat capacity. Letting the cell yield turns that into α = S·Σ c·γ/V. At 300 K, Cv = 2.9324 k per atom and V = 32.693 Å³ per atom, so Cv/V = 1.2383 MPa/K.

| Direction | γ, weighted by heat capacity | Thermal pressure's slope (MPa/K) | α (10⁻⁶/K) |
| --- | --- | --- | --- |
| xx | 1.007 | 1.247 | 24.65 |
| yy | 1.101 | 1.363 | 20.55 |
| zz | 1.124 | 1.392 | 21.68 |
| yz | −0.012 | −0.015 | −1.15 |
| xz | 0.009 | 0.011 | 4.45 |
| xy | −0.018 | −0.022 | −2.86 |

The first three add up to a volume coefficient of 66.9×10⁻⁶/K, and the shears are engineering strains. The tensor's principal values are 20.1, 20.6, 26.3×10⁻⁶/K. Zero-point motion alone swells the static cell by 0.47% in volume. The heat capacity at constant pressure adds T·V·α·C·α, which is 0.0633 k per atom at 300 K.

| T (K) | γ = αBV/Cv | α along a (10⁻⁶/K) | along b | along c | α volume | Volume over the static one (%) | Cp (J/(K mol of atoms)) |
| --- | --- | --- | --- | --- | --- | --- | --- |
| 30 | 1.003 | 9.64 | 6.59 | 7.34 | 23.29 | 0.499 | 9.027 |
| 40 | 1.036 | 12.77 | 9.12 | 10.11 | 31.69 | 0.526 | 11.896 |
| 50 | 1.054 | 15.32 | 11.32 | 12.45 | 38.80 | 0.562 | 14.324 |
| 75 | 1.068 | 19.43 | 15.16 | 16.42 | 50.75 | 0.675 | 18.530 |
| 100 | 1.069 | 21.53 | 17.26 | 18.56 | 57.12 | 0.811 | 20.879 |
| 125 | 1.069 | 22.69 | 18.46 | 19.77 | 60.69 | 0.958 | 22.243 |
| 150 | 1.068 | 23.37 | 19.19 | 20.49 | 62.84 | 1.113 | 23.091 |
| 200 | 1.067 | 24.10 | 19.97 | 21.27 | 65.13 | 1.434 | 24.052 |
| 250 | 1.066 | 24.45 | 20.35 | 21.65 | 66.25 | 1.762 | 24.574 |
| 300 | 1.066 | 24.65 | 20.57 | 21.86 | 66.88 | 2.095 | 24.907 |
| 350 | 1.065 | 24.77 | 20.70 | 21.99 | 67.26 | 2.431 | 25.148 |
| 400 | 1.065 | 24.85 | 20.79 | 22.08 | 67.52 | 2.768 | 25.337 |
| 450 | 1.065 | 24.90 | 20.85 | 22.14 | 67.69 | 3.106 | 25.497 |
| 500 | 1.065 | 24.94 | 20.89 | 22.18 | 67.81 | 3.445 | 25.638 |
| 600 | 1.065 | 24.99 | 20.95 | 22.24 | 67.98 | 4.124 | 25.885 |
| 700 | 1.065 | 25.02 | 20.98 | 22.27 | 68.08 | 4.804 | 26.108 |
| 800 | 1.065 | 25.04 | 21.00 | 22.29 | 68.14 | 5.485 | 26.317 |

Under 30 K the mesh is too coarse for the few modes that count. By 900 K the strain from warming has passed 1.7% in the mean or 3% in one direction, and a theory of first order gives no value.

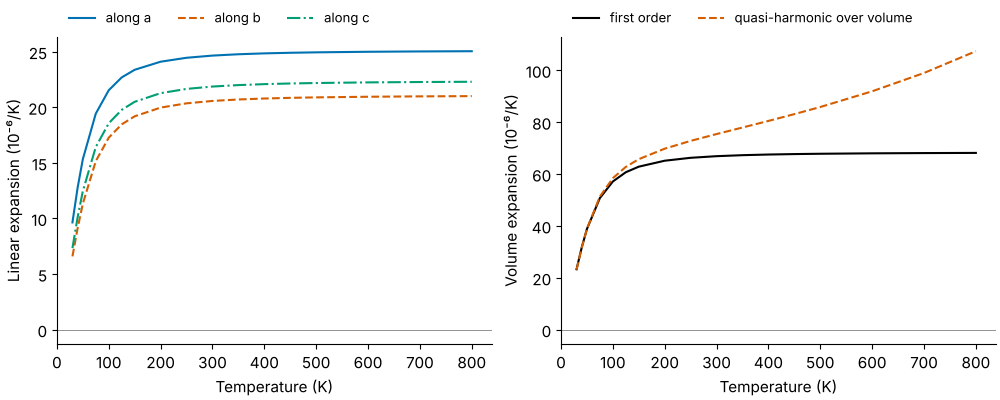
The coefficients of thermal expansion of S892, along the conventional cell's axes to first order (left) and of its volume (right). The first-order curves end before the strain from warming passes 1.7% in the mean or 3% in one direction. The quasi-harmonic curve ends where its least free energy leaves the volumes in the fit, or at 1,000 K.

#### The quasi-harmonic approximation over volume

At each of these volumes the cell's shape and the atoms were relaxed in the static potential, and the phonons were calculated again. Energies are in meV per atom, the static one being measured from the static minimum.

| Change (%) | Volume (Å³/atom) | Static energy | Static pressure (GPa) | Lowest mode (THz) | Mean (THz) | Phonons' free energy at 0 K | 300 K | 600 K | 900 K | In the fit |
| --- | --- | --- | --- | --- | --- | --- | --- | --- | --- | --- |
| −3.5 | 31.549 | 2.71 | 0.794 | 0.07 | 2.981 | 18.49 | −71.63 | −252.20 | −473.02 | yes |
| −2.0 | 32.040 | 0.85 | 0.427 | 0.07 | 2.931 | 18.19 | −72.88 | −254.65 | −476.69 | yes |
| −1.0 | 32.366 | 0.21 | 0.205 | 0.07 | 2.900 | 17.99 | −73.70 | −256.27 | −479.12 | yes |
| 0.0 | 32.693 | 0.00 | 0.000 | 0.07 | 2.869 | 17.80 | −74.54 | −257.91 | −481.57 | yes |
| 1.0 | 33.020 | 0.20 | −0.189 | 0.06 | 2.839 | 17.61 | −75.38 | −259.56 | −484.04 | yes |
| 2.0 | 33.347 | 0.76 | −0.364 | 0.06 | 2.811 | 17.44 | −76.18 | −261.15 | −486.41 | yes |
| 3.5 | 33.838 | 2.25 | −0.601 | 0.06 | 2.771 | 17.19 | −77.36 | −263.48 | −489.89 | yes |
| 5.0 | 34.328 | 4.42 | −0.810 | 0.06 | 2.733 | 16.95 | −78.50 | −265.73 | −493.26 | yes |
| 7.0 | 34.982 | 8.22 | −1.049 | 0.05 | 2.683 | 16.65 | −80.26 | −269.20 | −498.45 | yes |
| 9.5 | 35.799 | 13.73 | −1.233 | 0.03 | 2.643 | 16.40 | −81.48 | −271.60 | −502.06 | no |

Modes that are imaginary or under 0.1 THz are left out of the sums, and take their entropy with them. So the fit uses the longest run of volumes round the static one in which a real lowest mode keeps a third of its frequency, the share that is left out changes by under 0.05%, the cell relaxed, and the results lie on smooth curves.

The static energy is fitted by a third-order Birch–Murnaghan curve, which gives the calculated pressures within 0.01 GPa, and the phonons' free energy by a parabola, which misses it at 300 K by at most 0.089 meV per atom. Their sum F is least at the equilibrium volume. There B = V·∂²F/∂V², α = (∂s/∂V)/B with s the entropy, and Cp = Cv + T·V·B·α².

| T (K) | Volume (Å³/atom) | B (GPa) | α volume (10⁻⁶/K) | The same to first order | Cp (J/(K mol of atoms)) |
| --- | --- | --- | --- | --- | --- |
| 0 | 32.8450 | 19.4 | 0.0 | 0.0 | 0.000 |
| 50 | 32.8751 | 19.2 | 38.8 | 38.8 | 14.390 |
| 75 | 32.9128 | 19.0 | 51.3 | 50.7 | 18.593 |
| 100 | 32.9583 | 18.8 | 58.4 | 57.1 | 20.934 |
| 125 | 33.0081 | 18.6 | 62.7 | 60.7 | 22.292 |
| 150 | 33.0613 | 18.3 | 65.7 | 62.8 | 23.138 |
| 200 | 33.1737 | 17.9 | 69.8 | 65.1 | 24.101 |
| 250 | 33.2921 | 17.4 | 72.8 | 66.3 | 24.633 |
| 300 | 33.4157 | 17.0 | 75.4 | 66.9 | 24.986 |
| 350 | 33.5444 | 16.5 | 77.9 | 67.3 | 25.255 |
| 400 | 33.6775 | 16.0 | 80.5 | 67.5 | 25.482 |
| 450 | 33.8156 | 15.5 | 83.1 | 67.7 | 25.688 |
| 500 | 33.9581 | 15.1 | 85.8 | 67.8 | 25.885 |
| 600 | 34.2610 | 14.1 | 91.9 | 68.0 | 26.282 |
| 700 | 34.5897 | 13.1 | 98.9 | 68.1 | 26.713 |
| 800 | 34.9476 | 12.0 | 107.3 | 68.1 | 27.206 |

By 900 K the least free energy has left the volumes in the fit, and no value is given.

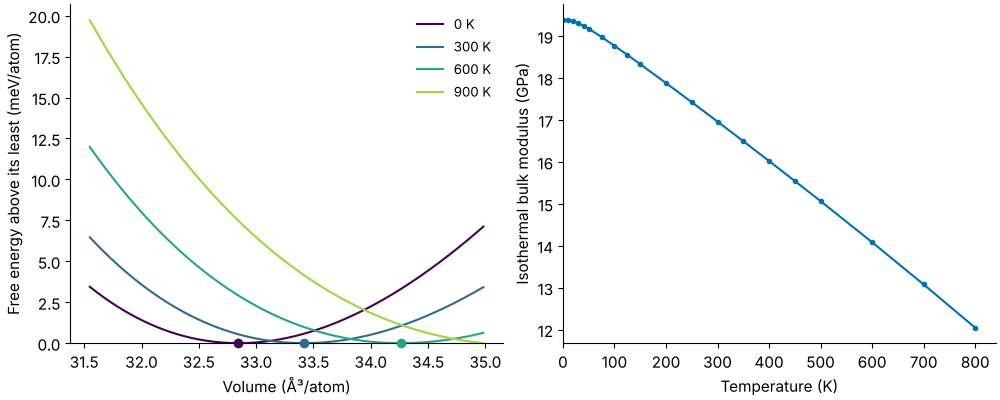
The fitted quasi-harmonic free energy of S892 against volume, each curve measured from its own lowest value, with a dot on each minimum that lies inside the range (left). The bulk modulus is the curvature at the minimum (right).

#### Error bars

The first-order calculation was repeated with a supercell of 126 atoms, a mesh of 6×6×4 and strains of ±1.0%. Its lowest mode is 0.11 THz. At 300 K the two runs give the following.

| Run | α along a (10⁻⁶/K) | along b | along c | α volume | γ = αBV/Cv | Static B (GPa) | Cp (J/(K mol of atoms)) | Entropy (J/(K mol of atoms)) |
| --- | --- | --- | --- | --- | --- | --- | --- | --- |
| Main | 24.65 | 20.57 | 21.86 | 66.88 | 1.07 | 19.73 | 24.91 | 49.48 |
| Repeated | 23.57 | 20.98 | 21.21 | 65.58 | 1.05 | 19.75 | 24.89 | 49.49 |

The fit over volume was repeated without an outer volume.

| Fit | B (GPa) | α volume (10⁻⁶/K) |
| --- | --- | --- |
| All volumes | 16.96 | 75.41 |
| Without the smallest | 16.88 | 75.62 |
| Without the largest | 17.45 | 71.68 |

| Value | Source | Arithmetic | Change |
| --- | --- | --- | --- |
| Volume expansion, first order (10⁻⁶/K) | supercell, mesh and strain | 65.58 − 66.88 | −1.30 |
| Volume expansion, first order (10⁻⁶/K) | the two theories | 75.41 − 66.88 | 8.53 |
| Volume expansion, quasi-harmonic over volume (10⁻⁶/K) | the two theories | 66.88 − 75.41 | −8.53 |
| Volume expansion, quasi-harmonic over volume (10⁻⁶/K) | the fit's range | 71.68 − 75.41 | −3.73 |
| Grüneisen parameter, αBV/Cv | supercell, mesh and strain | 1.05 − 1.07 | −0.02 |
| Grüneisen parameter, αBV/Cv | the two theories | 8.53 × 0.0159, which is BV/Cv in 10⁶ K | 0.14 |
| Cp (J/(K mol of atoms)) | supercell, mesh and strain | 24.89 − 24.91 | −0.02 |
| Cp (J/(K mol of atoms)) | the expansion's bar | 2 × 8.63/66.88 × 0.53, which is Cp − Cv | 0.14 |
| Vibrational entropy (J/(K mol of atoms)) | supercell, mesh and strain | 49.49 − 49.48 | 0.01 |
| Static bulk modulus (GPa) | supercell, mesh and strain | 19.75 − 19.73 | 0.02 |
| Bulk modulus, quasi-harmonic over volume (GPa) | the fit's range | 17.45 − 16.96 | 0.49 |

A value's bar is the root of the sum of the squares of its changes, and at least one in the last place that is printed.

### The polymorph's values

| At 300 K | Value | Error bar | The bar covers |
| --- | --- | --- | --- |
| Volume expansion, first order (10⁻⁶/K) | 66.9 | ±8.6 | supercell, mesh and strain; the two theories |
| Volume expansion, quasi-harmonic over volume (10⁻⁶/K) | 75.4 | ±9.3 | the two theories; the fit's range |
| Grüneisen parameter, αBV/Cv | 1.07 | ±0.14 | supercell, mesh and strain; the two theories |
| Cp (J/(K mol of atoms)) | 24.91 | ±0.14 | supercell, mesh and strain; the expansion's bar |
| Vibrational entropy (J/(K mol of atoms)) | 49.48 | ±0.01 | supercell, mesh and strain |
| Static bulk modulus (GPa) | 19.7 | ±0.1 | supercell, mesh and strain |
| Bulk modulus, quasi-harmonic over volume (GPa) | 17.0 | ±0.5 | the fit's range |
| Cp (J/(g K)) | 0.239 | ±0.001 | supercell, mesh and strain; the expansion's bar |
| Debye temperature of the hot limit, from the mean square frequency (K) | 204 | not calculated | nothing |

The linear expansion of S892 at 300 K, to first order and in 10⁻⁶/K, is:

| Run | Along a | Along b | Along c | Least principal value | Middle | Greatest |
| --- | --- | --- | --- | --- | --- | --- |
| Main | 24.6 | 20.6 | 21.9 | 20.1 | 20.6 | 26.3 |
| Repeated with other settings | 23.6 | 21.0 | 21.2 | 19.9 | 20.6 | 25.1 |

As a test, six supercells were drawn from the harmonic phonons' own distribution of displacements, with zero-point motion. This is the rms force that the harmonic constants miss in them, as a share of the whole, at the first of 100, 300 and 600 K where it passes 40%. A large share need not shift an element's mean frequency much.

| T (K) | All atoms of S892 | Na | Cu | Zn | Ag | I |
| --- | --- | --- | --- | --- | --- | --- |
| 300 | 38% | 37% | 50% | 32% | 50% | 35% |
| 600 | 49% | 60% | 59% | 43% | 58% | 46% |

No bar covers anharmonicity beyond the quasi-harmonic level or the functional's error. In S892 49% of the rms force at 600 K isn't harmonic, so its values at that temperature and above are rough. For Cu in S892 50% of the rms force isn't harmonic at 300 K, so that element's motion is rough from there. No separate long-range electric term is added to the phonons, so the splitting of longitudinal from transverse optical modes is missing at Γ and rough near it. Values above room temperature assume that the phase survives.

The route over volume fits a parabola to the phonons' free energy and entropy. On the same volumes, other polynomials give:

| T (K) | Fit | Volume expansion (10⁻⁶/K) | Bulk modulus (GPa) |
| --- | --- | --- | --- |
| 600 | Parabola, as above | 91.9 | 14.1 |
| 600 | Cubic | 105.8 | 12.4 |
| 600 | Quartic | 114.9 | 11.0 |

So these quasi-harmonic values hang on the fit's order, which no bar covers. The higher orders also follow the noise more, so they don't replace the parabola's.

## Thermal conductivity of the lattice of polymorph S892

The phonons here are calculated in the learned interatomic potential that was used for the structure search.

Phonons carry heat in two ways. Each mode travels as a particle until it is scattered, which gives κ = Σ c·v·v·τ/V from its heat capacity c, group velocity v and lifetime τ. Where branches lie closer together than their widths, heat also passes between them like a wave. That second part, the coherence, comes from the terms of the Green–Kubo formula that join two different branches at one wave vector, each weighted by a Lorentzian of their difference in frequency with the sum of their widths. It is negligible in simple crystals, but its share grows with temperature, and it can dominate in large or soft cells. Both need the modes' widths, and so the cubic part of the energy.

### Polymorph S892

The structure (42 atoms in the primitive cell) is at rest in the potential, and its harmonic constants come from a supercell of 168 atoms.

#### How anharmonic it is

Six supercells were drawn at each temperature from the harmonic phonons' own distribution of displacements, with zero-point motion and without modes under 0.3 THz. The measure is the rms of the force that the harmonic constants miss, over the rms of the whole force. Perturbation theory is taken here to be rough where that passes 0.4.

| T (K) | All atoms | Na | Cu | Zn | Ag | I |
| --- | --- | --- | --- | --- | --- | --- |
| 100 | 0.225 | 0.250 | 0.309 | 0.200 | 0.290 | 0.206 |
| 300 | 0.384 | 0.369 | 0.499 | 0.316 | 0.497 | 0.351 |
| 600 | 0.492 | 0.599 | 0.591 | 0.434 | 0.578 | 0.459 |

#### Third-order force constants

Each atom of the primitive cell was moved by ±0.03 Å along each axis, together with each atom within 6.97 Å of it, in a supercell of 168 atoms. That took 63,864 supercells. From the force F on a third atom, Φ = −[F(+,+) − F(+,−) − F(−,+) + F(−,−)]/(4h²), where h is the step. The constants were kept for the 35,646 ordered sets of three atoms, the first in the primitive cell, that all lie within that range of one another. They should not depend on the order of the three, and averaging over the orders changed them by 0.68%. They should also sum to zero over any one atom, since moving the whole crystal costs nothing. The cut-off breaks that rule slightly, and restoring it changed them by 0.55%.

#### Widths

A mode decays into two others, or merges with one, at a rate given by the golden rule, and its width is that rate over 2π. The sum runs over a mesh of 90 wave vectors, of which 46 are distinct, with tetrahedra for the conservation of energy. Natural isotopes add a width that doesn't depend on temperature. Widths here are full widths in THz, and a lifetime is τ = 1/(2π × width). These are the optical modes at Γ. The rule fails for a mode that is wider than its frequency, and overstates the isotopes' width in a flat branch. No separate long-range electric term is added to the phonons, so the splitting of longitudinal from transverse optical modes is missing at Γ and rough near it.

| Mode | THz | Width at 100 K | 300 K | 600 K | From isotopes | Lifetime at 300 K (ps) |
| --- | --- | --- | --- | --- | --- | --- |
| 4 | 0.67 | 0.0052 | 0.0171 | 0.0346 | 0.0000 | 9.29 |
| 5 | 0.69 | 0.0041 | 0.0138 | 0.0278 | 0.0000 | 11.5 |
| 6 | 0.75 | 0.0087 | 0.0283 | 0.0570 | 0.0000 | 5.63 |
| 7 | 0.79 | 0.0052 | 0.0172 | 0.0348 | 0.0000 | 9.22 |
| 8 | 0.80 | 0.0056 | 0.0182 | 0.0367 | 0.0000 | 8.73 |
| 9 | 0.84 | 0.0084 | 0.0272 | 0.0548 | 0.0000 | 5.84 |
| 10 | 0.85 | 0.0043 | 0.0142 | 0.0286 | 0.0000 | 11.2 |
| 11 | 0.88 | 0.0089 | 0.0289 | 0.0582 | 0.0000 | 5.51 |
| 12 | 0.89 | 0.0062 | 0.0207 | 0.0418 | 0.0001 | 7.68 |
| 13 | 0.93 | 0.0049 | 0.0161 | 0.0325 | 0.0001 | 9.83 |
| 14 | 0.95 | 0.0080 | 0.0263 | 0.0532 | 0.0000 | 6.04 |
| 15 | 0.97 | 0.0134 | 0.0440 | 0.0888 | 0.0001 | 3.61 |
| 16 | 0.98 | 0.0079 | 0.0256 | 0.0516 | 0.0001 | 6.21 |
| 17 | 1.01 | 0.0068 | 0.0225 | 0.0456 | 0.0001 | 7.04 |
| 18 | 1.03 | 0.0072 | 0.0234 | 0.0471 | 0.0000 | 6.80 |
| 19 | 1.04 | 0.0072 | 0.0233 | 0.0469 | 0.0000 | 6.83 |
| 20 | 1.09 | 0.0126 | 0.0413 | 0.0832 | 0.0001 | 3.85 |
| 21 | 1.10 | 0.0119 | 0.0391 | 0.0788 | 0.0001 | 4.07 |
| 22 | 1.12 | 0.0047 | 0.0157 | 0.0318 | 0.0001 | 10.1 |
| 23 | 1.14 | 0.0061 | 0.0195 | 0.0393 | 0.0000 | 8.13 |
| 24 | 1.17 | 0.0051 | 0.0168 | 0.0339 | 0.0001 | 9.43 |
| 25 | 1.20 | 0.0085 | 0.0277 | 0.0559 | 0.0001 | 5.72 |
| 26 | 1.22 | 0.0104 | 0.0342 | 0.0690 | 0.0001 | 4.64 |
| 27 | 1.23 | 0.0084 | 0.0270 | 0.0545 | 0.0001 | 5.87 |
| 28 | 1.25 | 0.0059 | 0.0193 | 0.0389 | 0.0001 | 8.22 |
| 29 | 1.27 | 0.0127 | 0.0407 | 0.0820 | 0.0001 | 3.90 |
| 30 | 1.28 | 0.0068 | 0.0226 | 0.0456 | 0.0001 | 7.01 |
| 31 | 1.32 | 0.0080 | 0.0268 | 0.0541 | 0.0001 | 5.92 |
| 32 | 1.33 | 0.0060 | 0.0197 | 0.0397 | 0.0001 | 8.04 |
| 33 | 1.36 | 0.0096 | 0.0321 | 0.0650 | 0.0001 | 4.94 |
| 34 | 1.38 | 0.0528 | 0.1687 | 0.3396 | 0.0001 | 0.943 |
| 35 | 1.40 | 0.0073 | 0.0239 | 0.0483 | 0.0001 | 6.62 |
| 36 | 1.42 | 0.0076 | 0.0249 | 0.0501 | 0.0002 | 6.36 |
| 37 | 1.42 | 0.0114 | 0.0377 | 0.0760 | 0.0001 | 4.22 |
| 38 | 1.45 | 0.0078 | 0.0254 | 0.0512 | 0.0002 | 6.23 |
| 39 | 1.48 | 0.0168 | 0.0531 | 0.1068 | 0.0002 | 2.98 |
| 40 | 1.50 | 0.0281 | 0.0896 | 0.1802 | 0.0001 | 1.77 |
| 41 | 1.52 | 0.0127 | 0.0417 | 0.0841 | 0.0002 | 3.81 |
| 42 | 1.56 | 0.0095 | 0.0304 | 0.0612 | 0.0002 | 5.21 |
| 43 | 1.60 | 0.0134 | 0.0430 | 0.0866 | 0.0002 | 3.69 |
| 44 | 1.62 | 0.0180 | 0.0572 | 0.1150 | 0.0003 | 2.77 |
| 45 | 1.64 | 0.0131 | 0.0424 | 0.0854 | 0.0003 | 3.73 |
| 46 | 1.70 | 0.0141 | 0.0452 | 0.0910 | 0.0003 | 3.50 |
| 47 | 1.73 | 0.0129 | 0.0405 | 0.0815 | 0.0005 | 3.88 |
| 48 | 1.75 | 0.0250 | 0.0790 | 0.1588 | 0.0000 | 2.01 |
| 49 | 1.81 | 0.0193 | 0.0612 | 0.1232 | 0.0004 | 2.58 |
| 50 | 1.86 | 0.0182 | 0.0575 | 0.1156 | 0.0001 | 2.76 |
| 51 | 1.88 | 0.0227 | 0.0734 | 0.1479 | 0.0007 | 2.15 |
| 52 | 1.93 | 0.0188 | 0.0594 | 0.1195 | 0.0002 | 2.67 |
| 53 | 1.99 | 0.0256 | 0.0793 | 0.1592 | 0.0001 | 2.00 |
| 54 | 2.03 | 0.0219 | 0.0686 | 0.1378 | 0.0004 | 2.31 |
| 55 | 2.11 | 0.0401 | 0.1242 | 0.2493 | 0.0003 | 1.28 |
| 56 | 2.38 | 0.1559 | 0.4696 | 0.9397 | 0.0000 | 0.339 |
| 57 | 2.53 | 0.1057 | 0.3222 | 0.6456 | 0.0000 | 0.494 |
| 58 | 2.58 | 0.0676 | 0.2091 | 0.4196 | 0.0000 | 0.761 |
| 59 | 2.75 | 0.1842 | 0.5625 | 1.1273 | 0.0002 | 0.283 |
| 60 | 2.77 | 0.0670 | 0.2056 | 0.4122 | 0.0002 | 0.773 |
| 61 | 2.83 | 0.0891 | 0.2739 | 0.5493 | 0.0001 | 0.581 |
| 62 | 2.90 | 0.0556 | 0.1730 | 0.3473 | 0.0002 | 0.919 |
| 63 | 2.97 | 0.0512 | 0.1562 | 0.3131 | 0.0006 | 1.02 |
| 64 | 3.04 | 0.0491 | 0.1518 | 0.3045 | 0.0001 | 1.05 |
| 65 | 3.13 | 0.0347 | 0.1069 | 0.2143 | 0.0003 | 1.49 |
| 66 | 3.16 | 0.0425 | 0.1302 | 0.2610 | 0.0002 | 1.22 |
| 67 | 3.20 | 0.0361 | 0.1100 | 0.2203 | 0.0003 | 1.44 |
| 68 | 3.23 | 0.0339 | 0.1036 | 0.2076 | 0.0003 | 1.53 |
| 69 | 3.28 | 0.0385 | 0.1177 | 0.2358 | 0.0002 | 1.35 |
| 70 | 3.30 | 0.0337 | 0.1029 | 0.2061 | 0.0003 | 1.54 |
| 71 | 3.32 | 0.0273 | 0.0826 | 0.1655 | 0.0009 | 1.91 |
| 72 | 3.36 | 0.0401 | 0.1217 | 0.2437 | 0.0002 | 1.31 |
| 73 | 3.37 | 0.0394 | 0.1179 | 0.2359 | 0.0006 | 1.34 |
| 74 | 3.39 | 0.0308 | 0.0939 | 0.1882 | 0.0004 | 1.69 |
| 75 | 3.41 | 0.0243 | 0.0729 | 0.1458 | 0.0001 | 2.18 |
| 76 | 3.47 | 0.0319 | 0.0954 | 0.1908 | 0.0011 | 1.65 |
| 77 | 3.49 | 0.0440 | 0.1310 | 0.2618 | 0.0003 | 1.21 |
| 78 | 3.50 | 0.0434 | 0.1291 | 0.2580 | 0.0005 | 1.23 |
| 79 | 3.56 | 0.0499 | 0.1484 | 0.2965 | 0.0013 | 1.06 |
| 80 | 3.58 | 0.0411 | 0.1236 | 0.2473 | 0.0007 | 1.28 |
| 81 | 3.61 | 0.0444 | 0.1328 | 0.2657 | 0.0018 | 1.18 |
| 82 | 3.66 | 0.0404 | 0.1193 | 0.2382 | 0.0006 | 1.33 |
| 83 | 3.67 | 0.0666 | 0.1983 | 0.3965 | 0.0017 | 0.796 |
| 84 | 3.68 | 0.0367 | 0.1089 | 0.2176 | 0.0016 | 1.44 |
| 85 | 3.72 | 0.1251 | 0.3767 | 0.7540 | 0.0036 | 0.419 |
| 86 | 3.75 | 0.0501 | 0.1523 | 0.3051 | 0.0004 | 1.04 |
| 87 | 3.78 | 0.0467 | 0.1366 | 0.2726 | 0.0005 | 1.16 |
| 88 | 3.80 | 0.0383 | 0.1164 | 0.2331 | 0.0012 | 1.35 |
| 89 | 3.83 | 0.0328 | 0.0964 | 0.1925 | 0.0007 | 1.64 |
| 90 | 3.87 | 0.0289 | 0.0873 | 0.1749 | 0.0007 | 1.81 |
| 91 | 3.93 | 0.0466 | 0.1407 | 0.2818 | 0.0015 | 1.12 |
| 92 | 3.95 | 0.0423 | 0.1250 | 0.2496 | 0.0013 | 1.26 |
| 93 | 3.98 | 0.0620 | 0.1820 | 0.3634 | 0.0017 | 0.866 |
| 94 | 4.03 | 0.0410 | 0.1200 | 0.2395 | 0.0026 | 1.30 |
| 95 | 4.10 | 0.0515 | 0.1500 | 0.2992 | 0.0067 | 1.02 |
| 96 | 4.14 | 0.0434 | 0.1265 | 0.2524 | 0.0062 | 1.20 |
| 97 | 4.15 | 0.0553 | 0.1619 | 0.3232 | 0.0096 | 0.928 |
| 98 | 4.22 | 0.0336 | 0.0968 | 0.1929 | 0.0790 | 0.905 |
| 99 | 4.25 | 0.0330 | 0.0958 | 0.1911 | 0.0057 | 1.57 |
| 100 | 4.25 | 0.1020 | 0.3029 | 0.6054 | 0.0000 | 0.525 |
| 101 | 4.31 | 0.0738 | 0.2164 | 0.4319 | 0.0041 | 0.722 |
| 102 | 4.35 | 0.0485 | 0.1391 | 0.2771 | 0.0104 | 1.06 |
| 103 | 4.40 | 0.0644 | 0.1863 | 0.3714 | 0.0215 | 0.766 |
| 104 | 4.45 | 0.0475 | 0.1354 | 0.2695 | 0.0448 | 0.883 |
| 105 | 4.49 | 0.0573 | 0.1637 | 0.3258 | 0.0125 | 0.903 |
| 106 | 4.60 | 0.0620 | 0.1922 | 0.3859 | 0.2933 | 0.328 |
| 107 | 4.74 | 0.1043 | 0.3037 | 0.6058 | 0.0077 | 0.511 |
| 108 | 4.91 | 0.0654 | 0.1929 | 0.3854 | 0.0705 | 0.604 |
| 109 | 4.96 | 0.0377 | 0.1113 | 0.2222 | 0.0767 | 0.847 |
| 110 | 5.06 | 0.0333 | 0.0981 | 0.1958 | 0.0151 | 1.41 |
| 111 | 5.13 | 0.1012 | 0.2877 | 0.5725 | 0.0467 | 0.476 |
| 112 | 5.17 | 0.0748 | 0.2099 | 0.4170 | 0.0253 | 0.677 |
| 113 | 5.19 | 0.0282 | 0.0801 | 0.1593 | 0.0109 | 1.75 |
| 114 | 5.25 | 0.0314 | 0.0885 | 0.1759 | 0.0065 | 1.68 |
| 115 | 5.41 | 0.0189 | 0.0523 | 0.1037 | 0.0000 | 3.04 |
| 116 | 5.42 | 0.0461 | 0.1280 | 0.2540 | 0.0348 | 0.977 |
| 117 | 5.45 | 0.0573 | 0.1583 | 0.3140 | 0.0204 | 0.891 |
| 118 | 5.49 | 0.0295 | 0.0817 | 0.1620 | 0.0263 | 1.47 |
| 119 | 5.56 | 0.0301 | 0.0833 | 0.1653 | 0.0207 | 1.53 |
| 120 | 5.58 | 0.0562 | 0.1542 | 0.3057 | 0.0307 | 0.861 |
| 121 | 5.64 | 0.0448 | 0.1235 | 0.2449 | 0.0727 | 0.811 |
| 122 | 5.66 | 0.0378 | 0.1047 | 0.2077 | 0.0729 | 0.896 |
| 123 | 5.73 | 0.0486 | 0.1347 | 0.2672 | 0.1958 | 0.481 |
| 124 | 5.77 | 0.0462 | 0.1284 | 0.2547 | 0.1015 | 0.692 |
| 125 | 5.87 | 0.0403 | 0.1098 | 0.2174 | 0.0565 | 0.957 |
| 126 | 5.93 | 0.0336 | 0.0928 | 0.1840 | 0.1848 | 0.573 |

Over the whole mesh at 300 K, with the branches numbered by frequency and the means weighted by heat capacity:

| Branch | Mean THz | Heat capacity (kJ/(m³ K)) | Mean speed (km/s) | Mean width (THz) | Particle conductivity (mW/(m K)) |
| --- | --- | --- | --- | --- | --- |
| 1 | 0.47 | 9.9 | 0.828 | 0.0097 | 73.8 |
| 2 | 0.53 | 9.9 | 0.834 | 0.0117 | 69.4 |
| 3 | 0.62 | 9.9 | 0.619 | 0.0159 | 36.6 |
| 4 | 0.68 | 10.0 | 0.499 | 0.0159 | 16.5 |
| 5 | 0.71 | 10.0 | 0.319 | 0.0195 | 7.0 |
| 6 | 0.75 | 10.0 | 0.241 | 0.0201 | 2.5 |
| 7 | 0.78 | 10.0 | 0.199 | 0.0180 | 1.9 |
| 8 | 0.80 | 10.0 | 0.184 | 0.0183 | 1.4 |
| 9 | 0.82 | 10.0 | 0.194 | 0.0199 | 1.6 |
| 10 | 0.85 | 10.0 | 0.200 | 0.0208 | 1.3 |
| 11 | 0.87 | 10.0 | 0.207 | 0.0213 | 1.4 |
| 12 | 0.90 | 10.0 | 0.198 | 0.0210 | 1.3 |
| 13 | 0.92 | 10.0 | 0.170 | 0.0239 | 0.9 |
| 14 | 0.94 | 10.0 | 0.179 | 0.0232 | 1.0 |
| 15 | 0.96 | 10.0 | 0.158 | 0.0246 | 0.6 |
| 16 | 0.99 | 10.0 | 0.164 | 0.0245 | 0.8 |
| 17 | 1.01 | 10.0 | 0.184 | 0.0257 | 0.9 |
| 18 | 1.03 | 10.0 | 0.183 | 0.0239 | 1.1 |
| 19 | 1.05 | 10.0 | 0.206 | 0.0270 | 1.3 |
| 20 | 1.07 | 10.0 | 0.171 | 0.0250 | 0.8 |
| 21 | 1.10 | 10.0 | 0.175 | 0.0339 | 0.8 |
| 22 | 1.12 | 10.0 | 0.162 | 0.0314 | 0.6 |
| 23 | 1.15 | 10.0 | 0.194 | 0.0280 | 0.9 |
| 24 | 1.17 | 10.0 | 0.177 | 0.0318 | 0.7 |
| 25 | 1.19 | 10.0 | 0.180 | 0.0269 | 0.9 |
| 26 | 1.22 | 10.0 | 0.167 | 0.0300 | 0.6 |
| 27 | 1.25 | 10.0 | 0.182 | 0.0301 | 0.8 |
| 28 | 1.27 | 10.0 | 0.198 | 0.0300 | 0.9 |
| 29 | 1.29 | 10.0 | 0.191 | 0.0342 | 0.8 |
| 30 | 1.31 | 10.0 | 0.171 | 0.0420 | 0.6 |
| 31 | 1.33 | 10.0 | 0.183 | 0.0382 | 0.7 |
| 32 | 1.35 | 10.0 | 0.184 | 0.0390 | 0.6 |
| 33 | 1.38 | 10.0 | 0.184 | 0.0409 | 0.6 |
| 34 | 1.40 | 10.0 | 0.151 | 0.0464 | 0.4 |
| 35 | 1.42 | 10.0 | 0.185 | 0.0443 | 0.6 |
| 36 | 1.44 | 10.0 | 0.184 | 0.0415 | 0.6 |
| 37 | 1.46 | 10.0 | 0.162 | 0.0447 | 0.4 |
| 38 | 1.48 | 10.0 | 0.171 | 0.0437 | 0.4 |
| 39 | 1.50 | 10.0 | 0.152 | 0.0561 | 0.3 |
| 40 | 1.53 | 10.0 | 0.168 | 0.0555 | 0.3 |
| 41 | 1.56 | 10.0 | 0.190 | 0.0542 | 0.4 |
| 42 | 1.59 | 10.0 | 0.173 | 0.0521 | 0.4 |
| 43 | 1.62 | 10.0 | 0.149 | 0.0467 | 0.3 |
| 44 | 1.65 | 10.0 | 0.142 | 0.0546 | 0.2 |
| 45 | 1.68 | 10.0 | 0.146 | 0.0524 | 0.3 |
| 46 | 1.70 | 10.0 | 0.154 | 0.0540 | 0.3 |
| 47 | 1.73 | 10.0 | 0.159 | 0.0629 | 0.3 |
| 48 | 1.77 | 10.0 | 0.154 | 0.0699 | 0.3 |
| 49 | 1.82 | 10.0 | 0.123 | 0.0654 | 0.2 |
| 50 | 1.85 | 10.0 | 0.087 | 0.0588 | 0.1 |
| 51 | 1.88 | 10.0 | 0.098 | 0.0618 | 0.1 |
| 52 | 1.91 | 10.0 | 0.131 | 0.0593 | 0.2 |
| 53 | 1.95 | 10.0 | 0.167 | 0.0643 | 0.3 |
| 54 | 2.02 | 10.0 | 0.149 | 0.0750 | 0.2 |
| 55 | 2.08 | 10.0 | 0.125 | 0.0933 | 0.1 |
| 56 | 2.41 | 9.9 | 0.158 | 0.5784 | 0.0 |
| 57 | 2.54 | 9.9 | 0.206 | 0.2575 | 0.1 |
| 58 | 2.63 | 9.9 | 0.252 | 0.3130 | 0.1 |
| 59 | 2.71 | 9.9 | 0.208 | 0.2956 | 0.1 |
| 60 | 2.76 | 9.9 | 0.239 | 0.3236 | 0.1 |
| 61 | 2.82 | 9.9 | 0.276 | 0.2387 | 0.2 |
| 62 | 2.88 | 9.9 | 0.234 | 0.1894 | 0.2 |
| 63 | 2.94 | 9.9 | 0.252 | 0.1667 | 0.3 |
| 64 | 2.98 | 9.9 | 0.240 | 0.1575 | 0.3 |
| 65 | 3.05 | 9.9 | 0.267 | 0.1476 | 0.3 |
| 66 | 3.11 | 9.8 | 0.210 | 0.1370 | 0.2 |
| 67 | 3.16 | 9.8 | 0.159 | 0.1180 | 0.1 |
| 68 | 3.20 | 9.8 | 0.193 | 0.1168 | 0.2 |
| 69 | 3.25 | 9.8 | 0.116 | 0.1206 | 0.1 |
| 70 | 3.28 | 9.8 | 0.114 | 0.1192 | 0.1 |
| 71 | 3.30 | 9.8 | 0.101 | 0.1051 | 0.1 |
| 72 | 3.33 | 9.8 | 0.118 | 0.1055 | 0.1 |
| 73 | 3.35 | 9.8 | 0.109 | 0.1099 | 0.1 |
| 74 | 3.39 | 9.8 | 0.088 | 0.1072 | 0.1 |
| 75 | 3.44 | 9.8 | 0.084 | 0.1265 | 0.0 |
| 76 | 3.49 | 9.8 | 0.136 | 0.1076 | 0.1 |
| 77 | 3.53 | 9.8 | 0.139 | 0.1244 | 0.1 |
| 78 | 3.54 | 9.8 | 0.138 | 0.1250 | 0.1 |
| 79 | 3.57 | 9.8 | 0.112 | 0.1318 | 0.1 |
| 80 | 3.60 | 9.8 | 0.101 | 0.1471 | 0.0 |
| 81 | 3.63 | 9.8 | 0.098 | 0.1641 | 0.0 |
| 82 | 3.65 | 9.8 | 0.087 | 0.1631 | 0.0 |
| 83 | 3.67 | 9.8 | 0.089 | 0.1552 | 0.0 |
| 84 | 3.70 | 9.8 | 0.081 | 0.1664 | 0.0 |
| 85 | 3.73 | 9.8 | 0.086 | 0.2534 | 0.0 |
| 86 | 3.76 | 9.8 | 0.091 | 0.1872 | 0.0 |
| 87 | 3.80 | 9.8 | 0.113 | 0.1564 | 0.0 |
| 88 | 3.83 | 9.7 | 0.091 | 0.1350 | 0.0 |
| 89 | 3.86 | 9.7 | 0.085 | 0.1230 | 0.0 |
| 90 | 3.90 | 9.7 | 0.110 | 0.1169 | 0.1 |
| 91 | 3.93 | 9.7 | 0.115 | 0.1844 | 0.0 |
| 92 | 3.98 | 9.7 | 0.121 | 0.1622 | 0.1 |
| 93 | 4.01 | 9.7 | 0.133 | 0.1434 | 0.1 |
| 94 | 4.06 | 9.7 | 0.101 | 0.1408 | 0.0 |
| 95 | 4.10 | 9.7 | 0.136 | 0.1584 | 0.1 |
| 96 | 4.14 | 9.7 | 0.077 | 0.1395 | 0.0 |
| 97 | 4.18 | 9.7 | 0.094 | 0.1653 | 0.0 |
| 98 | 4.22 | 9.7 | 0.050 | 0.1731 | 0.0 |
| 99 | 4.24 | 9.7 | 0.056 | 0.1669 | 0.0 |
| 100 | 4.26 | 9.7 | 0.070 | 0.1886 | 0.0 |
| 101 | 4.30 | 9.7 | 0.057 | 0.2269 | 0.0 |
| 102 | 4.33 | 9.7 | 0.060 | 0.2164 | 0.0 |
| 103 | 4.40 | 9.7 | 0.054 | 0.1834 | 0.0 |
| 104 | 4.43 | 9.6 | 0.065 | 0.1567 | 0.0 |
| 105 | 4.46 | 9.6 | 0.090 | 0.1824 | 0.0 |
| 106 | 4.59 | 9.6 | 0.044 | 0.3901 | 0.0 |
| 107 | 4.74 | 9.6 | 0.055 | 0.3201 | 0.0 |
| 108 | 4.92 | 9.6 | 0.079 | 0.2508 | 0.0 |
| 109 | 4.97 | 9.5 | 0.114 | 0.1693 | 0.1 |
| 110 | 5.02 | 9.5 | 0.149 | 0.1391 | 0.1 |
| 111 | 5.10 | 9.5 | 0.127 | 0.1660 | 0.1 |
| 112 | 5.16 | 9.5 | 0.062 | 0.3346 | 0.0 |
| 113 | 5.20 | 9.5 | 0.049 | 0.2798 | 0.0 |
| 114 | 5.30 | 9.5 | 0.146 | 0.1435 | 0.1 |
| 115 | 5.39 | 9.5 | 0.082 | 0.1889 | 0.0 |
| 116 | 5.44 | 9.4 | 0.074 | 0.1959 | 0.0 |
| 117 | 5.46 | 9.4 | 0.065 | 0.1938 | 0.0 |
| 118 | 5.52 | 9.4 | 0.106 | 0.1270 | 0.1 |
| 119 | 5.57 | 9.4 | 0.092 | 0.2320 | 0.0 |
| 120 | 5.62 | 9.4 | 0.127 | 0.1789 | 0.1 |
| 121 | 5.64 | 9.4 | 0.100 | 0.1734 | 0.0 |
| 122 | 5.69 | 9.4 | 0.158 | 0.1521 | 0.1 |
| 123 | 5.74 | 9.4 | 0.074 | 0.2454 | 0.0 |
| 124 | 5.80 | 9.4 | 0.116 | 0.2322 | 0.0 |
| 125 | 5.91 | 9.3 | 0.153 | 0.2328 | 0.1 |
| 126 | 5.97 | 9.3 | 0.129 | 0.2573 | 0.0 |

The heat capacity comes to 1.24 MJ/(m³ K), and the last column to 0.243 W/(m K). The mean mode moves at 0.16 km/s and has a width of 0.12 THz, against a mean spacing between branches of 6.01/126 = 0.048 THz. Weighted by the particle conductivity, the median speed is 1.12 km/s, the median lifetime 21 ps and the median mean free path 23 nm.

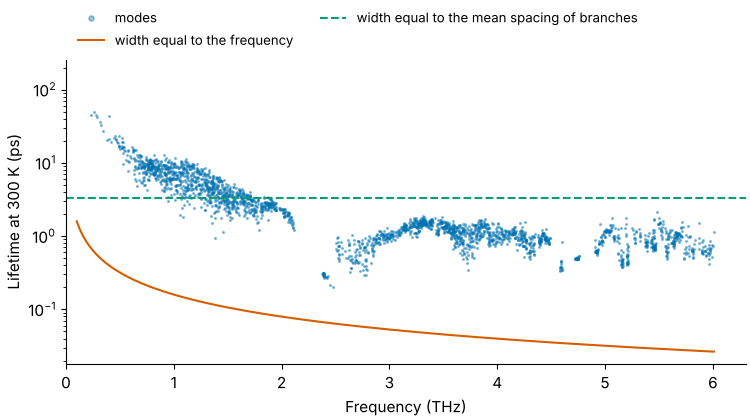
The lifetimes at 300 K of 2,500 modes of S892, picked at random from the mesh's distinct wave vectors. Modes below the dashed line overlap their neighbours, as do some above it where branches crowd. Below the solid line a mode would hardly oscillate, and none of those drawn lies there.

#### The conductivity

Conductivities are in W/(m K). x, y and z are the Cartesian axes in which the conventional cell's unit vectors are a = (1.000, 0.000, 0.000), b = (−0.006, 1.000, 0.000), c = (−0.007, −0.278, 0.961).

| T (K) | xx | yy | zz | yz | xz | xy | Mean as particles | Mean between branches | Mean in total | Width ÷ frequency, capped at 100%, mean by heat capacity |
| --- | --- | --- | --- | --- | --- | --- | --- | --- | --- | --- |
| 50 | 1.784 | 2.276 | 1.649 | 0.008 | 0.101 | 0.124 | 1.869 | 0.034 | 1.903 | 0.5% |
| 100 | 0.802 | 1.011 | 0.752 | 0.003 | 0.042 | 0.055 | 0.783 | 0.072 | 0.855 | 1.2% |
| 150 | 0.551 | 0.691 | 0.530 | 0.002 | 0.027 | 0.037 | 0.500 | 0.091 | 0.591 | 1.8% |
| 200 | 0.438 | 0.546 | 0.431 | 0.002 | 0.020 | 0.029 | 0.369 | 0.102 | 0.471 | 2.5% |
| 300 | 0.332 | 0.409 | 0.338 | 0.003 | 0.014 | 0.021 | 0.243 | 0.116 | 0.360 | 3.7% |
| 400 | 0.282 | 0.344 | 0.293 | 0.004 | 0.010 | 0.017 | 0.182 | 0.125 | 0.307 | 4.9% |
| 500 | 0.254 | 0.306 | 0.268 | 0.004 | 0.009 | 0.015 | 0.145 | 0.131 | 0.276 | 6.2% |
| 600 | 0.236 | 0.282 | 0.251 | 0.005 | 0.007 | 0.013 | 0.121 | 0.136 | 0.256 | 7.4% |
| 750 | 0.220 | 0.258 | 0.235 | 0.005 | 0.006 | 0.011 | 0.097 | 0.141 | 0.238 | 9.3% |
| 900 | 0.210 | 0.243 | 0.225 | 0.005 | 0.005 | 0.010 | 0.081 | 0.146 | 0.226 | 11.1% |

At 300 K the principal values are 0.318, 0.345 and 0.415, and the terms between branches give 32% of the mean. From 300 to 600 K the mean goes as T to the power −0.49, where particles with a classical heat capacity would give −1. The value at 50 K hangs on few modes, and is the least sure.

With the heat capacity C, the mean conductivity gives the diffusivity κ/C, which sets how fast a change of temperature spreads, and the effusivity √(κC), which sets how much heat a surface takes up.

| T (K) | κ (W/(m K)) | C (MJ/(m³ K)) | Diffusivity (mm²/s) | Effusivity (W √s/(m² K)) |
| --- | --- | --- | --- | --- |
| 100 | 0.855 | 1.05 | 0.811 | 950 |
| 300 | 0.360 | 1.24 | 0.290 | 670 |
| 600 | 0.256 | 1.26 | 0.204 | 570 |

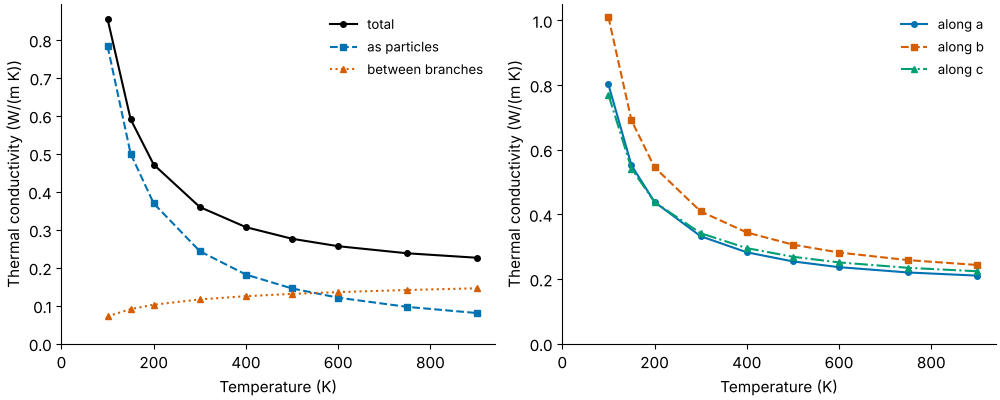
The lattice's thermal conductivity of S892, from the first run (on a mesh, with Lorentzian lines), as the mean over directions with its two parts (left), and in total along the conventional cell's axes (right).

#### Which phonons carry it

| Frequency (THz) | Particle conductivity at 300 K (mW/(m K)) |
| --- | --- |
| 0.00 to 0.30 | 36.3 |
| 0.30 to 0.60 | 134.2 |
| 0.60 to 0.90 | 43.8 |
| 0.90 to 1.20 | 11.6 |
| 1.20 to 1.50 | 8.3 |
| 1.50 to 1.80 | 3.1 |
| 1.80 to 2.10 | 1.1 |
| 2.10 to 2.40 | 0.0 |
| 2.40 to 2.70 | 0.4 |
| 2.70 to 3.01 | 1.1 |
| 3.01 to 3.31 | 1.1 |
| 3.31 to 3.61 | 0.7 |
| 3.61 to 3.91 | 0.4 |
| 3.91 to 4.21 | 0.4 |
| 4.21 to 4.51 | 0.1 |
| 4.51 to 4.81 | 0.0 |
| 4.81 to 5.11 | 0.2 |
| 5.11 to 5.41 | 0.2 |
| 5.41 to 5.71 | 0.3 |
| 5.71 to 6.01 | 0.2 |

| Mean free path up to (nm) | Share of the particle conductivity |
| --- | --- |
| 0.12 | 0.3% |
| 0.24 | 1.2% |
| 0.48 | 2.6% |
| 0.96 | 5.4% |
| 1.9 | 10.7% |
| 3.9 | 16.2% |
| 7.7 | 21.4% |
| 15 | 32.4% |
| 31 | 56.6% |
| 62 | 85.0% |

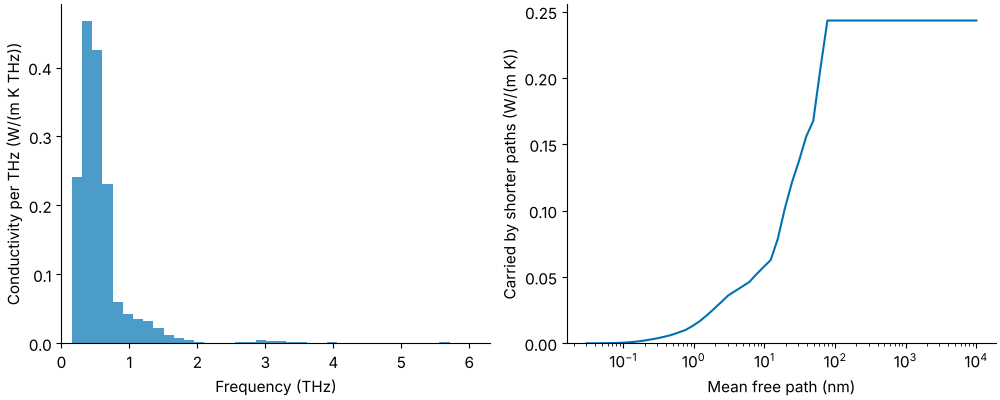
Which phonons of S892 carry the particle part of the conductivity at 300 K, by frequency (left) and accumulated over mean free path (right). Half of it comes from under 0.5 THz, and half from paths shorter than 23 nm.

Walls a distance L apart add a rate of about v/L to each mode. This is the mean conductivity with them, taking the terms between branches as unchanged, beside that of an isotopically pure crystal.

| T (K) | Large crystal | L = 10 nm | L = 30 nm | L = 100 nm | L = 1,000 nm | No isotopes |
| --- | --- | --- | --- | --- | --- | --- |
| 100 | 0.855 | 0.230 | 0.349 | 0.524 | 0.787 | 0.858 |
| 300 | 0.360 | 0.207 | 0.257 | 0.308 | 0.352 | 0.360 |
| 600 | 0.256 | 0.196 | 0.221 | 0.242 | 0.255 | 0.257 |

#### Convergence

At 300 K, as means over directions in W/(m K):

| Run | Wave vectors | Range of the constants (Å) | As particles | Between branches | Total |
| --- | --- | --- | --- | --- | --- |
| Main | 90 | 6.97 | 0.243 | 0.116 | 0.360 |
| Coarser mesh | 48 | 6.97 | 0.206 | 0.119 | 0.325 |
| Coarser mesh and shorter range | 48 | 5.72 | 0.184 | 0.120 | 0.304 |

The runs' differences give an error bar on the mean at 300 K. Where the finer mesh gives more, what a mesh misses is taken to go as its spacing.

| Source | Arithmetic | Change (W/(m K)) |
| --- | --- | --- |
| Mesh, carried on to an endless one | (0.360 − 0.325)/(∛(90/48) − 1) | 0.150 |
| Range of the constants | 0.304 − 0.325 | −0.021 |

The root of the sum of their squares is 0.151 W/(m K).

A finite mesh misses the longest sound waves, and relaxation times treat collisions that keep the crystal momentum as if they resisted the flow. Both tend to make the value too low, and leaving out four-phonon scattering and defects makes it too high.

### The polymorph's values

At 300 K the mean is 0.36 ± 0.15 W/(m K). That bar is the mean's alone, and covers the mesh and the range of the third-order constants, but those constants weren't tested against DFT for S892. It doesn't cover the harmonic supercell's size, four-phonon scattering, the shift of frequencies with temperature or defects, which may matter more.

At 300 K S892 conducts 0.332, 0.409 and 0.341 W/(m K) along its conventional axes a, b and c. Half of its particle part comes from mean free paths under 23 nm, and grains of 30 nm would bring the mean down to 0.257 W/(m K).

In S892 49% of the rms force at 600 K isn't harmonic, so its values at that temperature and above are rough. For Cu in S892 50% of the rms force isn't harmonic at 300 K, so that element's motion is rough from there. No separate long-range electric term is added to the phonons, so the splitting of longitudinal from transverse optical modes is missing at Γ and rough near it. The values are for a perfect crystal, and assume that the phase survives at each temperature.





## Powder patterns and thermal motion of polymorph S892

DFT here is VASP in r²SCAN+rVV10.

The phonons here are calculated in the learned interatomic potential that was used for the structure search.

A powder pattern is how a laboratory would recognise the phase. The lines' places follow from the cell by Bragg's law, λ = 2d sin θ, and their strengths from the structure factor F = Σ f·exp(−2π² g·U·g)·exp(2πi g·r), summed over the atoms. Here g is the reciprocal vector of length 1/d, r an atom's place, U its tensor of mean square displacements, and f its scattering strength. For X-rays f starts at the atomic number and falls with sin θ/λ, and for neutrons it's a fixed length, which doesn't grow with the atomic number. Both come from standard tables for neutral, natural atoms. The wavelength is set to λ = 1.5406 Å (copper Kα₁) throughout.

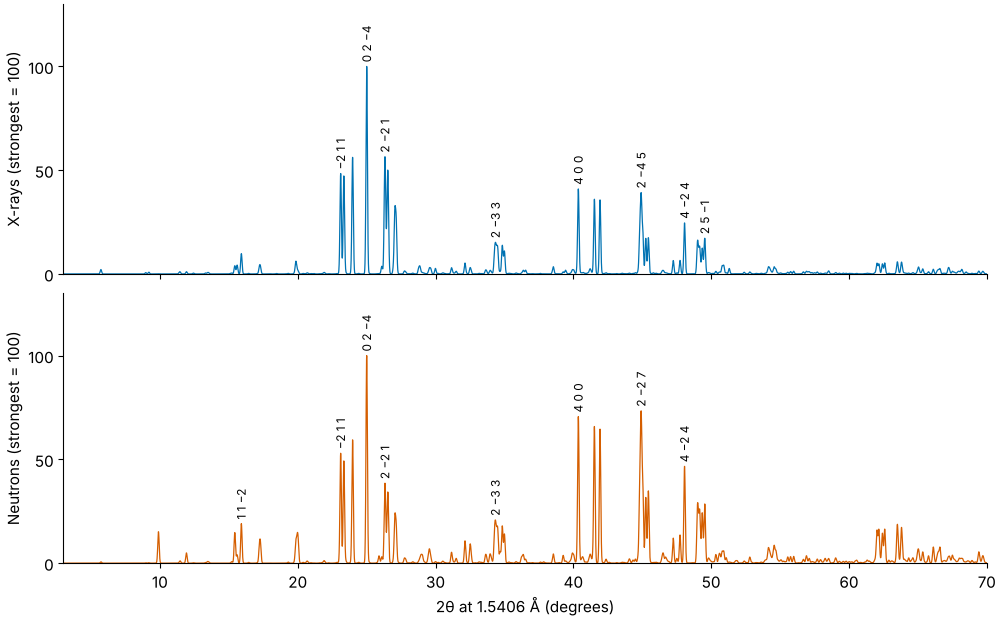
The calculated powder pattern of S892, for X-rays (top) and neutrons (bottom). Lines are given a full width of 0.12°, and some strong peaks are labelled, in the conventional cell of S892, by the reflection that adds the most at their top.

### Polymorph S892

DFT's static cell, in P1, has a = 8.864, b = 10.190 and c = 15.969 Å, with α = 106.2°, β = 90.4° and γ = 90.4°. The thermal strain comes from the learned potential's phonons in twelve strained cells. To first order it is the elastic compliance times Σ E·γ/V, where E is a mode's energy with its zero-point part, γ its Grüneisen tensor and V the volume. At 300 K that gives 0.77%, 0.65% and 0.69% along a, b and c. The cell then has a = 8.932, b = 10.256 and c = 16.078 Å, with α = 106.2°, β = 90.3° and γ = 90.5°, which is 2.1% larger in volume. The fractional coordinates are left as DFT's.

#### Thermal motion

An atom of mass m has U = Σ E·e·e*/(m·ω²), averaged over the mesh's wave vectors and summed over the branches, where E is a mode's energy with its zero-point part and e the atom's part of its eigenvector. These come from the learned potential's harmonic phonons, on a mesh of 10×8×6. A finite mesh misses a little of the longest waves' motion. At 300 K the distinct sites have the following, in Å², with B = 8π²U for the mean.

| Element and Wyckoff letter | x | y | z | Least U | Middle | Greatest | Mean U | B |
| --- | --- | --- | --- | --- | --- | --- | --- | --- |
| Na a | 0.7130 | 0.4205 | 0.0819 | 0.0272 | 0.0330 | 0.0579 | 0.0393 | 3.11 |
| Cu a | 0.9943 | 0.7330 | 0.9295 | 0.0274 | 0.0317 | 0.0345 | 0.0312 | 2.46 |
| Cu a | 0.0082 | 0.3353 | 0.9763 | 0.0278 | 0.0375 | 0.0617 | 0.0423 | 3.34 |
| Cu a | 0.9932 | 0.3971 | 0.2657 | 0.0285 | 0.0304 | 0.0406 | 0.0332 | 2.62 |
| Cu a | 0.9901 | 0.0108 | 0.3226 | 0.0294 | 0.0301 | 0.0358 | 0.0318 | 2.51 |
| Cu a | 0.9937 | 0.0657 | 0.6004 | 0.0279 | 0.0304 | 0.0351 | 0.0311 | 2.46 |
| Cu a | 0.9962 | 0.6797 | 0.6567 | 0.0291 | 0.0299 | 0.0363 | 0.0318 | 2.51 |
| Zn a | 0.2333 | 0.0197 | 0.8221 | 0.0221 | 0.0240 | 0.0289 | 0.0250 | 1.97 |
| Zn a | 0.7623 | 0.4000 | 0.7669 | 0.0224 | 0.0233 | 0.0298 | 0.0251 | 1.98 |
| Zn a | 0.2283 | 0.6795 | 0.1561 | 0.0232 | 0.0244 | 0.0267 | 0.0247 | 1.95 |
| Zn a | 0.7506 | 0.0618 | 0.1002 | 0.0228 | 0.0235 | 0.0281 | 0.0248 | 1.96 |
| Zn a | 0.2293 | 0.3426 | 0.4882 | 0.0226 | 0.0242 | 0.0275 | 0.0248 | 1.95 |
| Zn a | 0.7531 | 0.7438 | 0.4405 | 0.0227 | 0.0239 | 0.0268 | 0.0245 | 1.93 |
| Ag a | 0.4961 | 0.0735 | 0.6044 | 0.0363 | 0.0390 | 0.0449 | 0.0401 | 3.16 |
| Ag a | 0.4891 | 0.0059 | 0.3183 | 0.0367 | 0.0423 | 0.0443 | 0.0411 | 3.25 |
| Ag a | 0.4917 | 0.7389 | 0.9265 | 0.0362 | 0.0451 | 0.0492 | 0.0435 | 3.44 |
| Ag a | 0.4893 | 0.6714 | 0.6524 | 0.0374 | 0.0422 | 0.0427 | 0.0407 | 3.22 |
| Ag a | 0.4842 | 0.3925 | 0.2664 | 0.0354 | 0.0400 | 0.0539 | 0.0431 | 3.40 |
| I a | 0.2277 | 0.2250 | 0.6144 | 0.0192 | 0.0212 | 0.0297 | 0.0234 | 1.85 |
| I a | 0.7616 | 0.2704 | 0.8862 | 0.0190 | 0.0227 | 0.0399 | 0.0272 | 2.14 |
| I a | 0.4991 | 0.5184 | 0.7746 | 0.0249 | 0.0286 | 0.0309 | 0.0281 | 2.22 |
| I a | 0.4929 | 0.9515 | 0.7426 | 0.0234 | 0.0275 | 0.0308 | 0.0272 | 2.15 |
| I a | 0.7640 | 0.2260 | 0.6094 | 0.0197 | 0.0225 | 0.0269 | 0.0231 | 1.82 |
| I a | 0.2524 | 0.2792 | 0.8932 | 0.0195 | 0.0241 | 0.0426 | 0.0287 | 2.27 |
| I a | 0.0027 | 0.5555 | 0.7780 | 0.0194 | 0.0197 | 0.0299 | 0.0230 | 1.82 |
| I a | 0.9930 | 0.6043 | 0.0504 | 0.0179 | 0.0195 | 0.0292 | 0.0222 | 1.75 |
| I a | 0.2264 | 0.8935 | 0.9463 | 0.0188 | 0.0214 | 0.0294 | 0.0232 | 1.83 |
| I a | 0.7566 | 0.9343 | 0.2214 | 0.0200 | 0.0220 | 0.0319 | 0.0246 | 1.95 |
| I a | 0.4984 | 0.1933 | 0.1049 | 0.0233 | 0.0267 | 0.0385 | 0.0295 | 2.33 |
| I a | 0.4757 | 0.6242 | 0.0694 | 0.0215 | 0.0303 | 0.0702 | 0.0407 | 3.21 |
| I a | 0.7625 | 0.8910 | 0.9431 | 0.0199 | 0.0233 | 0.0290 | 0.0241 | 1.90 |
| I a | 0.2202 | 0.9464 | 0.2191 | 0.0206 | 0.0231 | 0.0277 | 0.0238 | 1.88 |
| I a | 0.9914 | 0.2246 | 0.1106 | 0.0188 | 0.0197 | 0.0257 | 0.0214 | 1.69 |
| I a | 0.9890 | 0.2740 | 0.3875 | 0.0191 | 0.0201 | 0.0288 | 0.0227 | 1.79 |
| I a | 0.2252 | 0.5584 | 0.2807 | 0.0195 | 0.0222 | 0.0294 | 0.0237 | 1.87 |
| I a | 0.7597 | 0.6069 | 0.5560 | 0.0193 | 0.0212 | 0.0296 | 0.0234 | 1.84 |
| I a | 0.4916 | 0.8587 | 0.4454 | 0.0232 | 0.0280 | 0.0296 | 0.0269 | 2.13 |
| I a | 0.4910 | 0.2866 | 0.4114 | 0.0236 | 0.0271 | 0.0303 | 0.0270 | 2.13 |
| I a | 0.7564 | 0.5563 | 0.2841 | 0.0179 | 0.0252 | 0.0324 | 0.0252 | 1.99 |
| I a | 0.2237 | 0.6099 | 0.5509 | 0.0196 | 0.0229 | 0.0271 | 0.0232 | 1.83 |
| I a | 0.9967 | 0.8907 | 0.4459 | 0.0190 | 0.0198 | 0.0280 | 0.0223 | 1.76 |
| I a | 0.9931 | 0.9427 | 0.7218 | 0.0191 | 0.0206 | 0.0296 | 0.0231 | 1.82 |

| T (K) | Mean U of Na | Mean U of Cu | Mean U of Zn | Mean U of Ag | Mean U of I |
| --- | --- | --- | --- | --- | --- |
| 0 | 0.0063 | 0.0037 | 0.0028 | 0.0033 | 0.0023 |
| 100 | 0.0146 | 0.0117 | 0.0088 | 0.0142 | 0.0087 |
| 200 | 0.0267 | 0.0226 | 0.0167 | 0.0279 | 0.0170 |
| 300 | 0.0393 | 0.0336 | 0.0248 | 0.0417 | 0.0253 |
| 400 | 0.0521 | 0.0446 | 0.0330 | 0.0555 | 0.0337 |
| 600 | 0.0778 | 0.0668 | 0.0493 | 0.0832 | 0.0505 |
| 900 | 0.1165 | 0.1001 | 0.0739 | 0.1248 | 0.0757 |

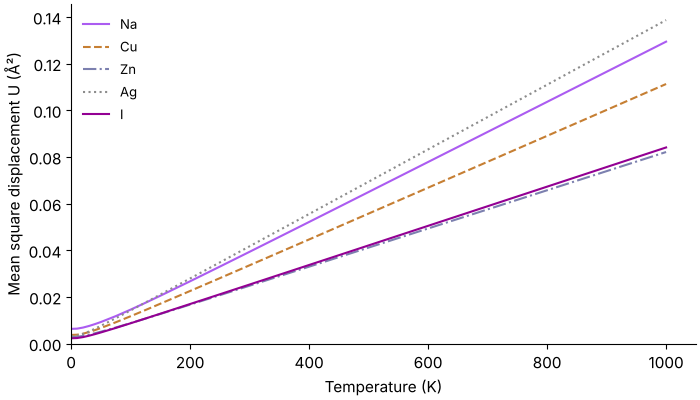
The harmonic mean square displacement along one direction in S892, averaged over directions and over each element's atoms. What remains at 0 K is zero-point motion.

#### The strongest X-ray line, worked through

For 0 2 −4, d = 3.5583 Å, so 2θ = 25.00° and sin θ/λ = 0.1405 per Å. Each element's sum is over its atoms in the calculated cell of 42, and holds their phases and thermal factors.

| Element | f (electrons) | Sum, real part | Imaginary part |
| --- | --- | --- | --- |
| Na | 9.15 | −0.945 | −0.079 |
| Cu | 25.70 | −0.374 | −5.654 |
| Zn | 26.47 | −0.614 | −5.747 |
| Ag | 41.71 | −0.341 | −4.636 |
| I | 46.36 | 22.716 | −2.036 |

Adding f times each sum gives |F| = 1162.8 electrons. The line's strength is |F|² times the number of equivalent reflections, 2, times the Lorentz and polarisation factor (1 + cos²2θ)/(sin²θ·cos θ) = 39.8. Neutrons have the same form without the factor 1 + cos²2θ.

#### Lines

From 2θ = 3.1° to 70°, 183 distinct reflections reach 1% of the strongest for X-rays or for neutrons. These are the 150 strongest. Reflections that overlap are listed apart.

| h k l | d (Å) | 2θ (°) | Equivalents | X-ray F (electrons) | X-ray strength (strongest = 100) | Neutron F (fm) | Neutron strength (strongest = 100) |
| --- | --- | --- | --- | --- | --- | --- | --- |
| 0 0 1 | 15.4376 | 5.72 | 2 | 37.8 | 2.1 | 2.9 | 0.6 |
| 1 0 0 | 8.9315 | 9.90 | 2 | 12.9 | 0.1 | 24.7 | 15.2 |
| 0 1 1 | 7.4155 | 11.92 | 2 | 57.0 | 1.1 | 17.0 | 4.9 |
| −1 1 1 | 5.7365 | 15.43 | 2 | 140.4 | 4.0 | 37.8 | 14.7 |
| 1 1 1 | 5.6747 | 15.60 | 2 | 147.2 | 4.2 | 19.8 | 4.0 |
| 1 −1 2 | 5.5664 | 15.91 | 2 | 162.6 | 5.0 | 31.0 | 9.3 |
| 1 1 −2 | 5.5653 | 15.91 | 2 | 159.9 | 4.8 | 31.7 | 9.8 |
| 0 0 3 | 5.1459 | 17.22 | 2 | 137.0 | 3.0 | 28.6 | 6.8 |
| 0 2 −1 | 5.1235 | 17.29 | 2 | 136.2 | 2.9 | 32.1 | 8.5 |
| 2 0 0 | 4.4658 | 19.87 | 2 | 206.0 | 5.1 | 38.2 | 9.2 |
| 1 0 3 | 4.4444 | 19.96 | 2 | 99.1 | 1.2 | 38.6 | 9.3 |
| 1 2 −1 | 4.4294 | 20.03 | 2 | 96.0 | 1.1 | 37.5 | 8.7 |
| −2 1 1 | 3.8444 | 23.12 | 2 | 743.6 | 48.2 | 106.1 | 52.6 |
| 2 1 1 | 3.8071 | 23.35 | 2 | 743.4 | 47.2 | 103.6 | 49.2 |
| 0 2 2 | 3.7078 | 23.98 | 2 | 834.2 | 56.2 | 116.8 | 59.4 |
| 0 2 −4 | 3.5583 | 25.00 | 2 | 1162.8 | 100.0 | 157.7 | 100.0 |
| −1 2 2 | 3.4378 | 25.90 | 2 | 51.9 | 0.2 | 30.6 | 3.5 |
| 1 2 2 | 3.4111 | 26.10 | 2 | 228.3 | 3.5 | 28.1 | 2.9 |
| 2 0 −3 | 3.3853 | 26.30 | 2 | 663.0 | 29.2 | 71.2 | 18.5 |
| 2 −2 1 | 3.3795 | 26.35 | 2 | 703.7 | 32.8 | 80.4 | 23.5 |
| 2 0 3 | 3.3603 | 26.50 | 2 | 631.8 | 26.1 | 68.9 | 17.1 |
| 2 2 −1 | 3.3536 | 26.56 | 2 | 695.4 | 31.5 | 79.0 | 22.4 |
| 1 2 −4 | 3.3054 | 26.95 | 2 | 161.6 | 1.6 | 8.3 | 0.2 |
| 0 1 4 | 3.2941 | 27.05 | 2 | 661.3 | 27.4 | 76.8 | 20.4 |
| 0 3 0 | 3.2824 | 27.15 | 2 | 611.8 | 23.3 | 68.5 | 16.1 |
| 0 1 −5 | 3.2136 | 27.74 | 2 | 146.6 | 1.3 | 25.7 | 2.2 |
| 0 3 −3 | 3.2027 | 27.83 | 2 | 118.5 | 0.8 | 22.4 | 1.6 |
| −1 1 4 | 3.1004 | 28.77 | 2 | 202.5 | 2.3 | 13.4 | 0.6 |
| 1 −3 0 | 3.0908 | 28.86 | 2 | 236.9 | 3.1 | 21.9 | 1.5 |
| 1 1 4 | 3.0810 | 28.96 | 2 | 97.9 | 0.5 | 32.1 | 3.1 |
| 1 3 0 | 3.0711 | 29.05 | 2 | 107.3 | 0.6 | 32.9 | 3.3 |
| 1 1 −5 | 3.0282 | 29.47 | 2 | 97.7 | 0.5 | 29.8 | 2.6 |
| 1 −3 3 | 3.0195 | 29.56 | 2 | 91.9 | 0.4 | 36.0 | 3.8 |
| 1 −1 5 | 3.0194 | 29.56 | 2 | 188.7 | 1.8 | 24.4 | 1.7 |
| 1 3 −3 | 3.0100 | 29.66 | 2 | 205.1 | 2.2 | 28.7 | 2.4 |
| 3 0 0 | 2.9772 | 29.99 | 2 | 221.0 | 2.5 | 10.7 | 0.3 |
| −2 2 2 | 2.8682 | 31.16 | 2 | 243.6 | 2.7 | 43.0 | 4.9 |
| 2 2 2 | 2.8374 | 31.51 | 2 | 156.9 | 1.1 | 27.8 | 2.0 |
| 2 −2 4 | 2.7832 | 32.13 | 2 | 230.3 | 2.3 | 43.5 | 4.7 |
| 2 2 −4 | 2.7826 | 32.14 | 2 | 254.1 | 2.8 | 47.8 | 5.7 |
| 3 1 1 | 2.7524 | 32.50 | 2 | 241.9 | 2.5 | 56.0 | 7.7 |
| 3 −1 2 | 2.7467 | 32.57 | 2 | 133.3 | 0.7 | 27.1 | 1.8 |
| 3 1 −2 | 2.7463 | 32.58 | 2 | 105.2 | 0.5 | 25.2 | 1.5 |
| −2 1 4 | 2.6633 | 33.62 | 2 | 193.1 | 1.5 | 38.1 | 3.3 |
| 2 −3 0 | 2.6573 | 33.70 | 2 | 173.2 | 1.2 | 31.4 | 2.3 |
| 2 1 4 | 2.6388 | 33.95 | 2 | 192.1 | 1.4 | 40.3 | 3.7 |
| 2 3 0 | 2.6325 | 34.03 | 2 | 156.6 | 0.9 | 31.7 | 2.3 |
| 2 1 −5 | 2.6141 | 34.28 | 2 | 451.6 | 7.7 | 70.5 | 11.0 |
| 2 −3 3 | 2.6087 | 34.35 | 2 | 517.5 | 10.0 | 78.9 | 13.8 |
| 2 −1 5 | 2.6028 | 34.43 | 2 | 467.6 | 8.2 | 67.8 | 10.1 |
| 2 3 −3 | 2.5965 | 34.52 | 2 | 528.1 | 10.4 | 79.0 | 13.6 |
| 3 0 −3 | 2.5854 | 34.67 | 2 | 114.0 | 0.5 | 34.4 | 2.6 |
| 3 −2 1 | 2.5829 | 34.70 | 2 | 98.7 | 0.4 | 35.2 | 2.7 |
| 0 0 6 | 2.5729 | 34.84 | 2 | 598.0 | 13.0 | 89.8 | 17.4 |
| 0 4 −2 | 2.5618 | 35.00 | 2 | 534.8 | 10.3 | 79.7 | 13.6 |
| 1 0 −6 | 2.4773 | 36.23 | 2 | 99.3 | 0.3 | 35.1 | 2.5 |
| 0 3 3 | 2.4718 | 36.32 | 2 | 120.5 | 0.5 | 29.0 | 1.7 |
| 1 −4 2 | 2.4675 | 36.38 | 2 | 45.5 | 0.1 | 27.1 | 1.5 |
| 1 0 6 | 2.4675 | 36.38 | 2 | 206.9 | 1.4 | 28.7 | 1.6 |
| 1 4 −2 | 2.4574 | 36.54 | 2 | 222.3 | 1.6 | 28.1 | 1.6 |
| −3 2 2 | 2.3340 | 38.54 | 2 | 290.3 | 2.5 | 41.1 | 3.0 |
| 1 −3 6 | 2.2929 | 39.26 | 2 | 123.1 | 0.4 | 30.6 | 1.6 |
| 1 3 −6 | 2.2926 | 39.27 | 2 | 135.6 | 0.5 | 33.9 | 2.0 |
| 1 2 5 | 2.2562 | 39.93 | 2 | 226.2 | 1.4 | 41.6 | 2.9 |
| 1 4 1 | 2.2505 | 40.03 | 2 | 243.3 | 1.6 | 43.6 | 3.2 |
| 2 0 −6 | 2.2366 | 40.29 | 2 | 193.4 | 1.0 | 33.5 | 1.9 |
| 4 0 0 | 2.2329 | 40.36 | 2 | 1235.6 | 40.1 | 204.6 | 68.9 |
| 2 −4 2 | 2.2296 | 40.42 | 2 | 178.3 | 0.8 | 34.3 | 1.9 |
| 3 −3 0 | 2.2161 | 40.68 | 2 | 56.5 | 0.1 | 30.0 | 1.5 |
| 3 1 −5 | 2.1890 | 41.21 | 2 | 230.5 | 1.3 | 30.9 | 1.5 |
| 1 4 −5 | 2.1860 | 41.27 | 2 | 107.9 | 0.3 | 33.4 | 1.8 |
| 3 −1 5 | 2.1790 | 41.40 | 2 | 142.9 | 0.5 | 34.8 | 1.9 |
| 3 3 −3 | 2.1752 | 41.48 | 2 | 131.0 | 0.4 | 41.0 | 2.6 |
| −2 3 3 | 2.1728 | 41.53 | 2 | 1202.5 | 35.7 | 202.1 | 64.0 |
| 2 3 3 | 2.1526 | 41.94 | 2 | 1214.5 | 35.6 | 204.7 | 64.5 |
| 4 1 1 | 2.1316 | 42.37 | 2 | 129.0 | 0.4 | 31.3 | 1.5 |
| 0 1 7 | 2.0342 | 44.50 | 2 | 162.4 | 0.6 | 36.6 | 1.9 |
| 0 5 −1 | 2.0260 | 44.69 | 2 | 214.8 | 1.0 | 43.0 | 2.5 |
| 2 2 −7 | 2.0207 | 44.82 | 2 | 959.5 | 19.1 | 162.4 | 36.1 |
| 2 −4 5 | 2.0169 | 44.90 | 2 | 946.1 | 18.5 | 156.2 | 33.3 |
| 2 −2 7 | 2.0155 | 44.94 | 2 | 956.0 | 18.9 | 164.4 | 36.9 |
| 2 4 −5 | 2.0112 | 45.04 | 2 | 959.4 | 18.9 | 159.7 | 34.6 |
| 0 1 −8 | 2.0022 | 45.25 | 2 | 917.5 | 17.1 | 153.2 | 31.6 |
| 0 5 −4 | 1.9943 | 45.44 | 2 | 925.5 | 17.3 | 160.2 | 34.3 |
| 3 0 −6 | 1.9539 | 46.44 | 2 | 232.9 | 1.0 | 34.1 | 1.5 |
| 1 −1 8 | 1.9513 | 46.50 | 2 | 180.3 | 0.6 | 48.7 | 3.0 |
| 1 5 −4 | 1.9438 | 46.69 | 2 | 155.6 | 0.5 | 44.4 | 2.5 |
| −4 2 2 | 1.9222 | 47.25 | 2 | 589.4 | 6.4 | 97.7 | 11.9 |
| −3 3 3 | 1.9122 | 47.51 | 2 | 162.3 | 0.5 | 42.0 | 2.2 |
| 4 2 2 | 1.9036 | 47.74 | 2 | 601.6 | 6.5 | 105.0 | 13.6 |
| 3 3 3 | 1.8916 | 48.06 | 2 | 139.7 | 0.3 | 41.0 | 2.0 |
| 4 −2 4 | 1.8915 | 48.06 | 2 | 837.4 | 12.4 | 137.8 | 23.1 |
| 4 2 −4 | 1.8912 | 48.07 | 2 | 818.6 | 11.9 | 133.4 | 21.6 |
| −2 1 7 | 1.8575 | 49.00 | 2 | 792.9 | 10.7 | 130.7 | 20.1 |
| −4 1 4 | 1.8567 | 49.02 | 2 | 458.0 | 3.6 | 64.3 | 4.9 |
| 4 −3 0 | 1.8547 | 49.08 | 2 | 398.9 | 2.7 | 54.8 | 3.5 |
| 0 4 4 | 1.8539 | 49.10 | 2 | 450.5 | 3.4 | 79.7 | 7.4 |
| 2 −5 1 | 1.8514 | 49.17 | 2 | 802.1 | 10.8 | 133.4 | 20.8 |
| −3 2 5 | 1.8482 | 49.26 | 2 | 222.7 | 0.8 | 44.5 | 2.3 |
| −3 4 1 | 1.8452 | 49.35 | 2 | 244.6 | 1.0 | 45.1 | 2.4 |
| 2 1 7 | 1.8450 | 49.35 | 2 | 815.8 | 11.1 | 135.2 | 21.2 |
| 4 1 4 | 1.8400 | 49.50 | 2 | 485.8 | 3.9 | 66.3 | 5.1 |
| 2 5 −1 | 1.8387 | 49.54 | 2 | 806.9 | 10.8 | 133.2 | 20.5 |
| 4 3 0 | 1.8378 | 49.56 | 2 | 474.2 | 3.7 | 61.9 | 4.4 |
| 1 4 4 | 1.8112 | 50.34 | 2 | 269.0 | 1.2 | 59.5 | 4.0 |
| 3 2 −7 | 1.8040 | 50.55 | 2 | 177.6 | 0.5 | 47.9 | 2.6 |
| 3 −4 5 | 1.8015 | 50.63 | 2 | 202.1 | 0.6 | 54.7 | 3.3 |
| 0 3 6 | 1.7959 | 50.80 | 2 | 462.8 | 3.4 | 60.4 | 4.0 |
| 0 5 2 | 1.7921 | 50.91 | 2 | 498.6 | 3.9 | 69.4 | 5.3 |
| 5 0 0 | 1.7863 | 51.09 | 2 | 190.3 | 0.6 | 48.3 | 2.6 |
| 0 4 −8 | 1.7792 | 51.31 | 2 | 409.2 | 2.6 | 17.9 | 0.3 |
| 4 0 −6 | 1.6927 | 54.14 | 2 | 450.2 | 2.7 | 77.4 | 6.0 |
| 4 −4 2 | 1.6897 | 54.24 | 2 | 397.0 | 2.1 | 63.9 | 4.1 |
| 1 0 −9 | 1.6868 | 54.34 | 2 | 184.6 | 0.5 | 38.9 | 1.5 |
| 4 0 6 | 1.6802 | 54.58 | 2 | 439.0 | 2.6 | 77.9 | 6.0 |
| 4 4 −2 | 1.6768 | 54.70 | 2 | 397.2 | 2.1 | 72.7 | 5.2 |
| 2 4 −8 | 1.6527 | 55.56 | 2 | 176.8 | 0.4 | 39.2 | 1.5 |
| 0 2 8 | 1.6471 | 55.77 | 2 | 277.6 | 1.0 | 49.7 | 2.3 |
| 0 6 0 | 1.6412 | 55.98 | 2 | 321.9 | 1.3 | 58.2 | 3.2 |
| 1 6 0 | 1.6114 | 57.12 | 2 | 186.1 | 0.4 | 45.9 | 1.9 |
| 4 1 −8 | 1.4950 | 62.03 | 2 | 692.6 | 4.8 | 132.9 | 14.3 |
| 4 −5 4 | 1.4919 | 62.17 | 2 | 679.0 | 4.6 | 135.3 | 14.8 |
| 4 −1 8 | 1.4864 | 62.43 | 2 | 687.7 | 4.6 | 129.9 | 13.5 |
| 4 5 −4 | 1.4829 | 62.59 | 2 | 704.0 | 4.8 | 135.7 | 14.7 |
| 0 1 10 | 1.4638 | 63.50 | 2 | 721.8 | 4.9 | 141.4 | 15.6 |
| −6 1 1 | 1.4626 | 63.56 | 2 | 394.6 | 1.5 | 80.6 | 5.1 |
| 0 7 −2 | 1.4577 | 63.80 | 2 | 718.5 | 4.8 | 137.3 | 14.6 |
| 6 1 1 | 1.4564 | 63.86 | 2 | 391.2 | 1.4 | 73.7 | 4.2 |
| 0 4 7 | 1.4532 | 64.02 | 2 | 208.9 | 0.4 | 44.1 | 1.5 |
| −4 4 4 | 1.4341 | 64.98 | 2 | 327.4 | 1.0 | 68.3 | 3.5 |
| 6 0 −3 | 1.4328 | 65.04 | 2 | 383.4 | 1.3 | 53.6 | 2.2 |
| 6 −2 1 | 1.4325 | 65.06 | 2 | 389.4 | 1.4 | 58.7 | 2.6 |
| 6 0 3 | 1.4271 | 65.33 | 2 | 334.1 | 1.0 | 49.1 | 1.8 |
| 6 2 −1 | 1.4265 | 65.37 | 2 | 379.4 | 1.3 | 57.1 | 2.4 |
| 4 4 4 | 1.4187 | 65.77 | 2 | 341.7 | 1.0 | 66.7 | 3.3 |
| −2 5 5 | 1.4122 | 66.11 | 2 | 461.2 | 1.8 | 88.5 | 5.8 |
| −4 3 6 | 1.4067 | 66.40 | 2 | 366.5 | 1.2 | 52.2 | 2.0 |
| −4 5 2 | 1.4050 | 66.50 | 2 | 383.8 | 1.3 | 59.9 | 2.6 |
| 2 5 5 | 1.4029 | 66.61 | 2 | 467.3 | 1.9 | 92.6 | 6.3 |
| 4 3 6 | 1.3922 | 67.18 | 2 | 355.5 | 1.1 | 52.0 | 2.0 |
| 4 5 2 | 1.3904 | 67.29 | 2 | 387.2 | 1.3 | 58.7 | 2.5 |
| −6 2 2 | 1.3867 | 67.49 | 2 | 209.6 | 0.4 | 46.7 | 1.6 |
| −2 4 7 | 1.3862 | 67.51 | 2 | 332.4 | 0.9 | 54.7 | 2.1 |
| −2 6 3 | 1.3841 | 67.63 | 2 | 296.9 | 0.7 | 47.4 | 1.6 |
| 2 4 7 | 1.3775 | 68.00 | 2 | 351.9 | 1.0 | 55.5 | 2.2 |
| 2 6 3 | 1.3753 | 68.12 | 2 | 338.8 | 0.9 | 51.7 | 1.9 |
| 6 1 −5 | 1.3531 | 69.40 | 2 | 241.8 | 0.5 | 53.0 | 1.9 |
| 6 −3 3 | 1.3525 | 69.44 | 2 | 286.6 | 0.6 | 58.7 | 2.4 |
| 6 −1 5 | 1.3484 | 69.68 | 2 | 270.7 | 0.6 | 46.9 | 1.5 |
| 6 3 −3 | 1.3474 | 69.74 | 2 | 301.2 | 0.7 | 56.8 | 2.2 |

### Limits

As a test, six supercells were drawn from the harmonic phonons' own distribution of displacements, with zero-point motion. This is the rms force that the harmonic constants miss in them, as a share of the whole, at the first of 100, 300 and 600 K where it passes 40%. A large share need not shift an element's mean frequency much.

| T (K) | All atoms of S892 | Na | Cu | Zn | Ag | I |
| --- | --- | --- | --- | --- | --- | --- |
| 300 | 38% | 37% | 50% | 32% | 50% | 35% |
| 600 | 49% | 60% | 59% | 43% | 58% | 46% |

Texture, absorption, anomalous scattering and diffuse scattering are left out. In S892 49% of the rms force at 600 K isn't harmonic, so its values at that temperature and above are rough. For Cu in S892 50% of the rms force isn't harmonic at 300 K, so that element's motion is rough from there. No separate long-range electric term is added to the phonons, so the splitting of longitudinal from transverse optical modes is missing at Γ and rough near it.
